# Simulated properties of Co3Mo5F26, polymorph F1 (part 3 of 3)

The nominal charges in Co3Mo5F26 are Co +2, Mo +4 and F -1. A structure search gave the polymorphs and their orderings their names. “The learned potential” is the interatomic potential of that search. PET-MAD and PET-OMat are open learned potentials, and are named wherever they're used. Our DFT code, like VASP, is a plane-wave DFT code. These logs supplement a report on the compound, whose other calculations supply the inputs that aren't derived here.

F1-1, one ordering of polymorph F1, as relaxed in r²SCAN+rVV10 with no U, in fractional coordinates:
P-1; a 5.042, b 7.422, c 12.118, α 105.5, β 92.6, γ 91.8
Co 2i 0.526 0.644 0.729
Co 1b 0.000 0.000 0.500
Mo 2i 0.526 0.152 0.734
Mo 1g 0.000 0.500 0.500
Mo 2i 0.952 0.228 0.041
F 2i 0.354 0.669 0.884
F 2i 0.235 0.264 0.810
F 2i 0.140 0.230 0.188
F 2i 0.270 0.816 0.109
F 2i 0.324 0.607 0.274
F 2i 0.808 0.481 0.348
F 2i 0.665 0.877 0.418
F 2i 0.830 0.030 0.652
F 2i 0.144 0.748 0.507
F 2i 0.205 0.034 0.960
F 2i 0.398 0.901 0.736
F 2i 0.189 0.422 0.039
F 2i 0.306 0.385 0.423
Co has 6 F at 1.97–2.07 Å; Mo has 6 F at 1.84–2.07 Å.
By those neighbours, no two Co share an anion; the Mo polyhedra share corners and edges with one another and form isolated groups. All the bonds between cations and anions together form a three-dimensional network.

A calculation below may use another cell or other axes, or relax the structure again.

## Molecular dynamics of Co3Mo5F26, polymorph F1

Classical molecular dynamics in a learned interatomic potential, by velocity Verlet with stochastic rescaling of the velocities and of the cell, which sample the constant-temperature, constant-pressure ensemble. It asks whether the structure survives heat, where it melts, and how its atoms move. The nuclei are classical, which overstates the heat capacity and the expansion of light or stiffly bound atoms near room temperature, and understates their motion. The potential has no explicit electrons or spins. The runs last tens of picoseconds in small boxes, so surviving them shows that nothing happens quickly, and says nothing of slow decomposition.

Polymorph F1 has several orderings. Only F1-1 was run, and it stands for orderings that have 100% of the weight at 300 K. No run is long enough for the orderings to come to equilibrium, so each keeps the one that it began with unless atoms are seen to move.

### The box

Relaxed again in the learned potential, the cell has 34 atoms, with a = 5.087, b = 7.537 and c = 12.283 Å, α = 107.0°, β = 93.2° and γ = 91.5°. Its volume is 13.212 Å³ per atom, 3.0% more than in r²SCAN+rVV10. This is the smallest cell with its shortest edges, and all directions below refer to it.

| Atom | Element | x | y | z |
| --- | --- | --- | --- | --- |
| 1 | F | 0.3521 | 0.6738 | 0.8839 |
| 2 | F | 0.2474 | 0.2558 | 0.8132 |
| 3 | F | 0.1367 | 0.2335 | 0.1874 |
| 4 | F | 0.2575 | 0.8122 | 0.1110 |
| 5 | F | 0.7425 | 0.1878 | 0.8890 |
| 6 | F | 0.8633 | 0.7665 | 0.8126 |
| 7 | F | 0.3350 | 0.6088 | 0.2691 |
| 8 | F | 0.8032 | 0.4732 | 0.3504 |
| 9 | F | 0.6665 | 0.8823 | 0.4134 |
| 10 | F | 0.8327 | 0.0395 | 0.6508 |
| 11 | F | 0.1271 | 0.7461 | 0.5063 |
| 12 | F | 0.7526 | 0.7442 | 0.1868 |
| 13 | F | 0.1968 | 0.5268 | 0.6496 |
| 14 | F | 0.2036 | 0.0340 | 0.9646 |
| 15 | F | 0.8729 | 0.2539 | 0.4937 |
| 16 | F | 0.7964 | 0.9660 | 0.0354 |
| 17 | F | 0.4192 | 0.9018 | 0.7336 |
| 18 | F | 0.1763 | 0.4143 | 0.0374 |
| 19 | F | 0.6650 | 0.3912 | 0.7309 |
| 20 | F | 0.3006 | 0.3925 | 0.4205 |
| 21 | F | 0.1673 | 0.9605 | 0.3492 |
| 22 | F | 0.3335 | 0.1177 | 0.5866 |
| 23 | F | 0.8237 | 0.5857 | 0.9626 |
| 24 | F | 0.5808 | 0.0982 | 0.2664 |
| 25 | F | 0.6479 | 0.3262 | 0.1161 |
| 26 | F | 0.6994 | 0.6075 | 0.5795 |
| 27 | Co | 0.5307 | 0.6427 | 0.7299 |
| 28 | Co | 0.0000 | 0.0000 | 0.5000 |
| 29 | Co | 0.4693 | 0.3573 | 0.2701 |
| 30 | Mo | 0.5318 | 0.1504 | 0.7350 |
| 31 | Mo | 0.0000 | 0.5000 | 0.5000 |
| 32 | Mo | 0.4682 | 0.8496 | 0.2650 |
| 33 | Mo | 0.9487 | 0.2252 | 0.0409 |
| 34 | Mo | 0.0513 | 0.7748 | 0.9591 |

It was repeated 3×2×2 times, which gives 408 atoms and a box 14.4 Å wide at its narrowest. The time step was 2 fs, set by the lightest atom.

### Heating until it flows

Three independent runs began at 100 K and were heated at 20 K/ps at zero pressure, with the cell free to change size and shape. The first run's table has every element. Each row is a mean over 2 ps. An element's order is the projection of its 20 strongest Bragg amplitudes on those of the crystal at rest, Re Σ F(hkl) F₀(hkl)* / Σ |F₀(hkl)|². Vibration lowers it gently, and melting takes it to 0. Its move is the mean squared shift, in Å², of its atoms' mean positions since two rows before. The order counts as lost from where its mean over the atoms stays under 0.25, which sliding layers or turning groups can bring about too. The box flows from where every element's move stays over 1.5 Å².

| T (K) | Enthalpy (meV/atom) | V (Å³/atom) | F order | Co order | Mo order | Mean order | F move | Co move | Mo move |
| --- | --- | --- | --- | --- | --- | --- | --- | --- | --- |
| 120 | 0.0 | 13.277 | 0.96 | 0.99 | 0.99 | 0.97 | 0.00 | 0.00 | 0.00 |
| 160 | 10.5 | 13.368 | 0.94 | 0.99 | 0.99 | 0.95 | 0.00 | 0.00 | 0.00 |
| 200 | 18.9 | 13.283 | 0.94 | 0.99 | 0.99 | 0.95 | 0.00 | 0.00 | 0.00 |
| 240 | 31.7 | 13.417 | 0.91 | 0.98 | 0.98 | 0.93 | 0.00 | 0.00 | 0.00 |
| 280 | 41.1 | 13.430 | 0.90 | 0.98 | 0.98 | 0.92 | 0.00 | 0.00 | 0.00 |
| 320 | 54.0 | 13.547 | 0.88 | 0.98 | 0.98 | 0.91 | 0.00 | 0.00 | 0.00 |
| 360 | 62.1 | 13.544 | 0.87 | 0.98 | 0.98 | 0.89 | 0.00 | 0.00 | 0.00 |
| 400 | 72.6 | 13.432 | 0.86 | 0.97 | 0.97 | 0.89 | 0.00 | 0.00 | 0.00 |
| 440 | 85.4 | 13.480 | 0.85 | 0.97 | 0.97 | 0.88 | 0.00 | 0.00 | 0.00 |
| 480 | 97.7 | 13.580 | 0.84 | 0.97 | 0.97 | 0.87 | 0.00 | 0.00 | 0.00 |
| 520 | 103.6 | 13.495 | 0.83 | 0.97 | 0.97 | 0.87 | 0.00 | 0.00 | 0.00 |
| 560 | 117.2 | 13.674 | 0.80 | 0.97 | 0.97 | 0.84 | 0.00 | 0.00 | 0.00 |
| 600 | 130.2 | 13.764 | 0.76 | 0.96 | 0.96 | 0.81 | 0.00 | 0.00 | 0.00 |
| 640 | 138.7 | 13.761 | 0.76 | 0.96 | 0.96 | 0.81 | 0.00 | 0.00 | 0.00 |
| 680 | 149.1 | 13.728 | 0.76 | 0.96 | 0.96 | 0.81 | 0.00 | 0.00 | 0.00 |
| 720 | 161.4 | 13.866 | 0.73 | 0.95 | 0.95 | 0.78 | 0.01 | 0.00 | 0.01 |
| 760 | 169.1 | 13.770 | 0.72 | 0.95 | 0.94 | 0.78 | 0.00 | 0.00 | 0.00 |
| 800 | 184.3 | 13.867 | 0.70 | 0.95 | 0.94 | 0.76 | 0.01 | 0.00 | 0.01 |
| 840 | 196.5 | 13.819 | 0.68 | 0.94 | 0.93 | 0.74 | 0.00 | 0.00 | 0.00 |
| 880 | 199.6 | 13.909 | 0.69 | 0.94 | 0.94 | 0.75 | 0.00 | 0.00 | 0.00 |
| 920 | 210.6 | 13.905 | 0.68 | 0.94 | 0.94 | 0.74 | 0.01 | 0.00 | 0.00 |
| 960 | 226.2 | 13.901 | 0.66 | 0.92 | 0.92 | 0.72 | 0.01 | 0.00 | 0.01 |
| 1000 | 245.1 | 14.072 | 0.59 | 0.91 | 0.90 | 0.66 | 0.02 | 0.01 | 0.01 |
| 1040 | 255.2 | 13.922 | 0.62 | 0.92 | 0.91 | 0.69 | 0.02 | 0.01 | 0.01 |
| 1080 | 268.6 | 14.063 | 0.59 | 0.90 | 0.90 | 0.66 | 0.02 | 0.01 | 0.01 |
| 1120 | 274.6 | 14.235 | 0.56 | 0.90 | 0.90 | 0.64 | 0.02 | 0.01 | 0.02 |
| 1160 | 287.8 | 14.443 | 0.51 | 0.89 | 0.88 | 0.60 | 0.05 | 0.02 | 0.03 |
| 1200 | 308.4 | 14.830 | 0.41 | 0.89 | 0.86 | 0.52 | 0.11 | 0.02 | 0.04 |
| 1240 | 317.4 | 14.809 | 0.35 | 0.85 | 0.83 | 0.47 | 0.20 | 0.06 | 0.08 |
| 1280 | 322.9 | 14.672 | 0.28 | 0.82 | 0.81 | 0.41 | 0.40 | 0.06 | 0.10 |
| 1320 | 339.1 | 14.625 | 0.12 | 0.79 | 0.71 | 0.26 | 0.98 | 0.09 | 0.21 |
| 1360 | 355.6 | 14.886 | 0.09 | 0.79 | 0.69 | 0.24 | 1.20 | 0.09 | 0.23 |
| 1400 | 381.2 | 15.057 | 0.08 | 0.76 | 0.67 | 0.22 | 1.00 | 0.12 | 0.18 |
| 1440 | 393.2 | 14.979 | 0.08 | 0.71 | 0.65 | 0.22 | 1.48 | 0.32 | 0.38 |
| 1480 | 412.4 | 15.247 | 0.06 | 0.67 | 0.62 | 0.20 | 2.07 | 0.35 | 0.48 |
| 1520 | 446.2 | 15.354 | 0.05 | 0.59 | 0.52 | 0.17 | 2.53 | 1.13 | 0.71 |
| 1560 | 458.0 | 15.678 | 0.04 | 0.45 | 0.41 | 0.13 | 3.29 | 1.67 | 1.04 |
| 1600 | 485.4 | 15.937 | 0.01 | 0.35 | 0.29 | 0.08 | 3.37 | 1.70 | 1.12 |
| 1640 | 487.8 | 16.019 | 0.01 | 0.25 | 0.24 | 0.07 | 3.69 | 2.14 | 1.43 |
| 1680 | 509.4 | 16.858 | 0.00 | 0.10 | 0.15 | 0.03 | 4.73 | 5.82 | 2.04 |
| 1720 | 535.9 | 17.594 | 0.01 | 0.06 | 0.08 | 0.02 | 6.17 | 6.87 | 3.17 |
| 1760 | 576.7 | 18.364 | -0.01 | 0.02 | 0.01 | 0.00 | 9.79 | 7.66 | 6.32 |
| 1800 | 591.0 | 19.126 | 0.00 | 0.00 | -0.01 | 0.00 | 12.97 | 10.89 | 7.84 |
| 1840 | 597.3 | 19.632 | 0.00 | -0.01 | -0.02 | -0.01 | 16.08 | 18.12 | 10.23 |

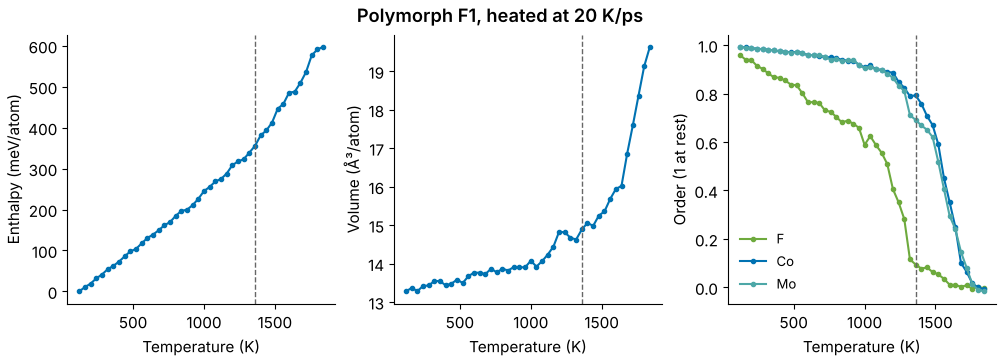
The enthalpy (from the first point), volume and each element's order as polymorph F1 is heated at 20 K/ps in the learned potential. The dashed line, at 1360 K, is where the order's mean over the atoms falls under 0.25 for good.

Heated at 20 K/ps, the crystal lost its order at about 1360 K, and all its atoms flowed from about 1680 K.

Another run, with the order's mean over the atoms, and the least move among the elements:

| T (K) | Enthalpy (meV/atom) | V (Å³/atom) | Mean order | Move |
| --- | --- | --- | --- | --- |
| 120 | 0.0 | 13.292 | 0.97 | 0.00 |
| 160 | 9.9 | 13.337 | 0.96 | 0.00 |
| 200 | 19.2 | 13.289 | 0.95 | 0.00 |
| 240 | 30.9 | 13.397 | 0.93 | 0.00 |
| 280 | 42.3 | 13.401 | 0.92 | 0.00 |
| 320 | 52.5 | 13.357 | 0.91 | 0.00 |
| 360 | 62.8 | 13.535 | 0.89 | 0.00 |
| 400 | 74.9 | 13.472 | 0.88 | 0.00 |
| 440 | 84.9 | 13.492 | 0.88 | 0.00 |
| 480 | 93.3 | 13.580 | 0.86 | 0.00 |
| 520 | 105.8 | 13.581 | 0.85 | 0.00 |
| 560 | 115.7 | 13.558 | 0.85 | 0.00 |
| 600 | 126.6 | 13.585 | 0.84 | 0.00 |
| 640 | 136.0 | 13.633 | 0.82 | 0.00 |
| 680 | 149.2 | 13.835 | 0.80 | 0.00 |
| 720 | 162.9 | 14.046 | 0.76 | 0.00 |
| 760 | 171.0 | 14.057 | 0.76 | 0.00 |
| 800 | 182.9 | 13.873 | 0.77 | 0.01 |
| 840 | 189.5 | 13.844 | 0.77 | 0.00 |
| 880 | 201.5 | 13.839 | 0.75 | 0.00 |
| 920 | 214.4 | 14.023 | 0.72 | 0.00 |
| 960 | 226.2 | 13.867 | 0.71 | 0.00 |
| 1000 | 232.8 | 13.802 | 0.71 | 0.00 |
| 1040 | 260.6 | 14.097 | 0.65 | 0.00 |
| 1080 | 270.9 | 14.337 | 0.60 | 0.01 |
| 1120 | 276.9 | 14.320 | 0.61 | 0.02 |
| 1160 | 287.9 | 14.432 | 0.60 | 0.01 |
| 1200 | 290.2 | 14.375 | 0.61 | 0.01 |
| 1240 | 300.7 | 14.306 | 0.60 | 0.01 |
| 1280 | 320.5 | 14.428 | 0.58 | 0.01 |
| 1320 | 360.6 | 15.064 | 0.38 | 0.07 |
| 1360 | 375.7 | 15.214 | 0.27 | 0.15 |
| 1400 | 396.9 | 15.521 | 0.22 | 0.43 |
| 1440 | 414.5 | 15.675 | 0.14 | 0.78 |
| 1480 | 434.9 | 15.624 | 0.14 | 0.68 |
| 1520 | 458.4 | 15.937 | 0.11 | 0.53 |
| 1560 | 463.3 | 16.261 | 0.08 | 1.62 |
| 1600 | 476.0 | 16.398 | 0.08 | 1.61 |
| 1640 | 503.9 | 17.148 | 0.04 | 2.53 |
| 1680 | 541.9 | 18.213 | 0.01 | 3.52 |
| 1720 | 568.3 | 18.584 | 0.00 | 6.00 |
| 1760 | 584.9 | 19.117 | -0.01 | 7.98 |
| 1800 | 585.0 | 19.669 | -0.01 | 10.80 |

Another run, with the order's mean over the atoms, and the least move among the elements:

| T (K) | Enthalpy (meV/atom) | V (Å³/atom) | Mean order | Move |
| --- | --- | --- | --- | --- |
| 120 | 0.0 | 13.272 | 0.97 | 0.00 |
| 160 | 10.4 | 13.324 | 0.95 | 0.00 |
| 200 | 21.8 | 13.354 | 0.94 | 0.00 |
| 240 | 32.2 | 13.370 | 0.93 | 0.00 |
| 280 | 40.8 | 13.396 | 0.92 | 0.00 |
| 320 | 53.1 | 13.447 | 0.91 | 0.00 |
| 360 | 66.3 | 13.480 | 0.89 | 0.00 |
| 400 | 73.8 | 13.543 | 0.88 | 0.00 |
| 440 | 81.3 | 13.565 | 0.88 | 0.00 |
| 480 | 94.8 | 13.523 | 0.87 | 0.00 |
| 520 | 106.6 | 13.537 | 0.86 | 0.00 |
| 560 | 117.8 | 13.663 | 0.84 | 0.00 |
| 600 | 126.1 | 13.603 | 0.84 | 0.00 |
| 640 | 140.4 | 13.780 | 0.81 | 0.00 |
| 680 | 144.1 | 13.825 | 0.81 | 0.00 |
| 720 | 163.7 | 13.895 | 0.77 | 0.00 |
| 760 | 173.9 | 13.807 | 0.77 | 0.00 |
| 800 | 182.3 | 13.799 | 0.77 | 0.00 |
| 840 | 189.3 | 13.811 | 0.76 | 0.00 |
| 880 | 207.0 | 13.832 | 0.75 | 0.00 |
| 920 | 210.1 | 13.915 | 0.73 | 0.00 |
| 960 | 221.1 | 14.015 | 0.72 | 0.00 |
| 1000 | 236.2 | 14.145 | 0.70 | 0.00 |
| 1040 | 259.8 | 14.316 | 0.68 | 0.01 |
| 1080 | 270.4 | 14.495 | 0.61 | 0.01 |
| 1120 | 279.2 | 14.332 | 0.63 | 0.01 |
| 1160 | 297.0 | 14.537 | 0.58 | 0.01 |
| 1200 | 307.1 | 14.668 | 0.51 | 0.01 |
| 1240 | 336.4 | 14.822 | 0.40 | 0.04 |
| 1280 | 346.1 | 15.223 | 0.32 | 0.04 |
| 1320 | 358.6 | 15.188 | 0.28 | 0.14 |
| 1360 | 368.9 | 14.966 | 0.25 | 0.19 |
| 1400 | 385.8 | 15.109 | 0.23 | 0.33 |
| 1440 | 405.3 | 14.968 | 0.21 | 0.35 |
| 1480 | 405.7 | 14.877 | 0.22 | 0.26 |
| 1520 | 410.1 | 14.929 | 0.22 | 0.27 |
| 1560 | 438.0 | 15.219 | 0.21 | 0.30 |
| 1600 | 461.9 | 15.557 | 0.17 | 0.57 |
| 1640 | 485.0 | 15.804 | 0.13 | 0.65 |
| 1680 | 515.4 | 16.489 | 0.07 | 1.38 |
| 1720 | 539.5 | 17.582 | 0.03 | 3.84 |
| 1760 | 564.3 | 18.373 | 0.00 | 6.31 |
| 1800 | 599.5 | 18.987 | 0.01 | 8.29 |
| 1840 | 620.1 | 19.333 | 0.00 | 8.39 |
| 1880 | 625.4 | 20.037 | 0.00 | 9.59 |

Read in the same way, the runs give:

| Run | Order lost (K) | Flows (K) |
| --- | --- | --- |
| 1 | 1360 | 1680 |
| 2 | 1400 | 1560 |
| 3 | 1400 | 1720 |

Over 3 independent heating runs the order was lost at 1387 ± 20 K. That error is the runs' scatter, and leaves out the potential's own. It is the standard error of the mean, or half the step between rows if that is larger.

### The crystal beside its own melt

A second copy of the box was melted, and cooled to 1160 K. That melt and the crystal were each followed there for 8 ps at zero pressure. The enthalpy is from the crystal at rest. Errors are from five blocks, and are doubled, since blocks so short are correlated.

|  | Enthalpy (meV/atom) | V (Å³/atom) |
| --- | --- | --- |
| Crystal | 327.0 ± 3.6 | 14.488 ± 0.174 |
| Melt | 400.0 ± 5.1 | 17.472 ± 0.133 |

So the heat of melting at that temperature is 400.0 − 327.0 = 73 ± 6 meV per atom, and the volume changes by 17.472/14.488 − 1 = 21%. A melt that is thick at that temperature may not have had time to settle, which those errors leave out.

A surface takes away the barrier to melting, so such a melt was stacked on a slab of the crystal 47.8 Å thick, cut across the c axis where that leaves the least dipole. That gave 1224 atoms, 78.1 Å long, with two interfaces of 247 Å². Copies settled for 4 ps at each temperature and then ran for 40 ps at zero pressure. Melting takes up heat and freezing gives it out, so the enthalpy shows which side grows. The table has it in meV per atom, from the mean of each run's first three values.

| Time (ps) | 920 K | 1030 K | 1150 K | 1260 K | 1380 K | 1490 K |
| --- | --- | --- | --- | --- | --- | --- |
| 1 | 4.3 | -1.5 | -3.8 | -2.4 | -5.0 | -4.3 |
| 3 | -2.1 | 1.7 | 1.7 | -0.1 | -2.9 | -2.1 |
| 5 | -2.2 | -0.2 | 2.0 | 2.5 | 7.9 | 6.5 |
| 7 | -5.8 | -0.6 | 0.8 | 11.2 | 7.0 | 13.5 |
| 9 | -1.7 | 2.4 | -1.5 | 12.0 | 10.4 | 3.1 |
| 11 | -0.6 | -1.5 | 2.5 | 7.7 | 12.8 | -1.5 |
| 13 | -4.3 | 6.9 | 7.4 | 14.0 | 10.4 | 5.1 |
| 15 | -6.0 | -3.1 | 5.4 | 11.0 | 10.0 | 3.7 |
| 17 | -2.2 | -3.1 | 6.3 | 4.2 | 15.0 | 1.1 |
| 19 | -7.7 | -1.3 | 3.5 | 11.6 | 25.3 | 7.9 |
| 21 | -8.7 | 1.5 | 1.9 | 9.3 | 33.5 | 12.3 |
| 23 | -6.4 | -0.7 | 5.3 | 9.7 | 28.2 | 9.3 |
| 25 | -5.5 | -0.8 | 10.0 | 11.4 | 37.4 | 14.7 |
| 27 | -5.4 | 1.4 | 0.2 | 11.2 | 33.3 | 11.9 |
| 29 | -7.3 | 5.0 | 3.7 | 16.8 | 31.9 | 8.6 |
| 31 | -2.4 | -2.6 | 3.9 | 17.4 | 38.5 | 10.1 |
| 33 | -6.7 | -6.9 | -1.6 | 25.0 | 34.7 | 2.2 |
| 35 | -7.0 | -1.6 | -4.5 | 15.0 | 32.3 | 7.6 |
| 37 | -4.7 | 4.2 | -6.5 | 8.5 | 36.6 | 6.7 |
| 39 | -11.2 | -0.8 | -9.8 | 8.1 | 33.4 | 1.6 |

The mean of the last three values, over the heat of melting of 73 meV per atom, is the run's rise, which is about the share of the box that melted between those times. It misses what melted sooner, so it can be small in a hot run whose slab has gone. Its error is from the scatter between successive values, taken 1.6 times since they are correlated. The table also gives the share of each element's atoms in the slab that ended within 1.5 Å of where they began, and the share of the melt's atoms within 0.7 Å of the crystal's lattice, carried on beyond its faces, at the start and at the end. A run melts if its rise is over 6% and over twice its error. If instead no element kept 30% of its places, its slab counts as gone, by melting while it settled, provided that a colder run melted. Otherwise it has only left its places, as sliding would do too. It grows if half the melt ends on the lattice, or if the enthalpy fell by 6% and the share on the lattice rose by 10 points, since a cold melt also gives out heat by relaxing.

| T (K) | Rise (%) | F kept (%) | Co kept (%) | Mo kept (%) | Melt on the lattice (%) | Verdict |
| --- | --- | --- | --- | --- | --- | --- |
| 920 | -10 ± 4 | 95 | 100 | 96 | 7 to 9 | steady |
| 1030 | 1 ± 6 | 90 | 100 | 96 | 7 to 7 | steady |
| 1150 | -9 ± 5 | 30 | 49 | 53 | 5 to 5 | steady |
| 1260 | 14 ± 6 | 25 | 56 | 54 | 6 to 4 | melts |
| 1380 | 47 ± 6 | 6 | 8 | 18 | 4 to 4 | melts |
| 1490 | 7 ± 7 | 17 | 51 | 51 | 5 to 8 | steady |

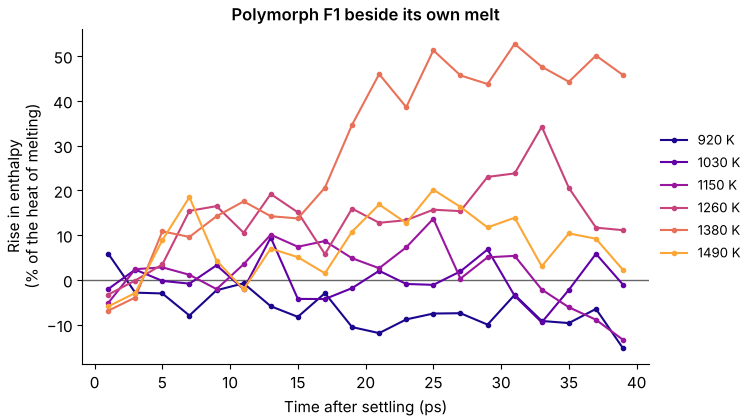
The enthalpy of a box of polymorph F1 and its melt against time, at 6 temperatures, from each run's start and as a share of the heat of melting. A rising line is melting, and a falling one is growth or a relaxing melt. A level line is a slab that neither melts nor grows, or one that has already gone.

Beside its own melt it did not clearly melt in the hottest run, at 1490 K, so that test gave no bound. A complex crystal grows far more slowly than it melts, and a slab this thin can melt a little below the bulk. This is melting to a liquid of the same composition, and a real sample may first split into other compounds, which takes longer than any of these runs.

### Runs at fixed temperatures

Independent runs began from the crystal at rest. Each settled for 10 ps and was measured for 20 ps at zero pressure, and then ran for 20 ps in its mean cell with a weak thermostat, so that the vibrations are undisturbed. The temperatures were chosen from the runs above. The enthalpy is measured from the crystal at rest, and errors are from five blocks.

| T set (K) | T found (K) | Enthalpy (meV/atom) | V (Å³/atom) | a (Å) | b (Å) | c (Å) | α (°) | β (°) | γ (°) |
| --- | --- | --- | --- | --- | --- | --- | --- | --- | --- |
| 300 | 298 | 78.1 ± 0.6 | 13.412 ± 0.017 | 5.125 ± 0.007 | 7.579 ± 0.003 | 12.307 ± 0.015 | 106.95 ± 0.16 | 93.29 ± 0.06 | 91.59 ± 0.06 |
| 500 | 502 | 133.1 ± 0.7 | 13.679 ± 0.024 | 5.186 ± 0.010 | 7.626 ± 0.006 | 12.370 ± 0.024 | 107.45 ± 0.24 | 93.76 ± 0.13 | 91.46 ± 0.14 |
| 725 | 720 | 192.1 ± 1.3 | 13.840 ± 0.048 | 5.226 ± 0.018 | 7.665 ± 0.008 | 12.371 ± 0.020 | 107.69 ± 0.29 | 93.62 ± 0.12 | 91.42 ± 0.08 |
| 950 | 956 | 259.4 ± 2.7 | 14.198 ± 0.052 | 5.315 ± 0.011 | 7.745 ± 0.020 | 12.412 ± 0.024 | 108.48 ± 0.14 | 93.96 ± 0.09 | 91.48 ± 0.14 |
| 1150 | 1155 | 330.8 ± 5.0 | 14.628 ± 0.029 | 5.448 ± 0.027 | 7.805 ± 0.025 | 12.377 ± 0.092 | 108.50 ± 0.31 | 93.50 ± 0.53 | 91.12 ± 0.48 |

A run that is still changing shows a drift. These are successive tenths of each measured stretch, as the enthalpy in meV per atom and V in Å³ per atom.

| Tenth | 300 K | 500 K | 725 K | 950 K | 1150 K |
| --- | --- | --- | --- | --- | --- |
| 1 | 80.0, 13.439 | 133.8, 13.677 | 193.5, 13.725 | 255.7, 14.081 | 313.5, 14.514 |
| 2 | 79.4, 13.469 | 134.4, 13.784 | 197.1, 13.774 | 253.2, 14.196 | 313.7, 14.532 |
| 3 | 78.8, 13.501 | 133.0, 13.724 | 190.2, 13.764 | 253.6, 14.152 | 324.9, 14.646 |
| 4 | 77.5, 13.383 | 133.1, 13.753 | 195.2, 13.743 | 259.6, 14.199 | 329.0, 14.626 |
| 5 | 78.0, 13.379 | 136.6, 13.715 | 193.1, 13.933 | 269.3, 14.331 | 331.1, 14.595 |
| 6 | 80.1, 13.350 | 133.0, 13.617 | 192.2, 13.750 | 264.1, 14.424 | 334.5, 14.794 |
| 7 | 75.5, 13.359 | 133.4, 13.594 | 193.6, 13.922 | 268.2, 14.301 | 344.6, 14.679 |
| 8 | 77.3, 13.411 | 131.0, 13.660 | 191.3, 14.101 | 262.4, 14.156 | 338.8, 14.640 |
| 9 | 76.3, 13.430 | 129.2, 13.637 | 186.8, 13.899 | 254.2, 13.924 | 340.0, 14.626 |
| 10 | 77.4, 13.398 | 133.1, 13.625 | 188.1, 13.788 | 253.9, 14.216 | 338.0, 14.626 |

Straight lines were put through the runs at 300, 500, 725 and 950 K. They take the two coldest runs, and further ones for as long as the framework stands, no element diffuses and the relaxed frame stays within 3 meV per atom of the coldest's (below). A line's slope is Σ (T − T̄) y / Σ (T − T̄)², where T is the temperature found and Σ (T − T̄)² = 240500 K². With y = ln V, the volume's expansion is 20.065/240500 = 83 ± 7 × 10⁻⁶/K. The same for a, b and c gives 53 ± 5, 32 ± 4 and 12 ± 3 × 10⁻⁶/K. With y the enthalpy in meV, the heat capacity is 66213/240500 = 0.2753 meV/K per atom, or 3.19 ± 0.05 k. The errors are from the blocks' errors, or from the points' scatter about the line where that is larger. These are means over that range with classical nuclei, and a classical harmonic crystal has exactly 3 k.

### Whether it survives

The last frame of each run was relaxed at 0 K, cell and all. A crystal that only vibrated returns to its starting energy, one that gathered defects ends above it, and an end below it is a lower structure or distortion that this box can hold. The framework counts as standing if the order's mean over the atoms is over 0.2 and some element's is over 0.3.

| T (K) | F order | Co order | Mo order | Mean order | Relaxed energy (meV/atom) | Relaxed V (Å³/atom) | Atoms off their sites |
| --- | --- | --- | --- | --- | --- | --- | --- |
| 300 | 0.90 | 0.98 | 0.98 | 0.92 | 0.0 | 13.210 | 0 |
| 500 | 0.82 | 0.97 | 0.97 | 0.85 | 0.1 | 13.202 | 0 |
| 725 | 0.73 | 0.95 | 0.95 | 0.78 | 0.6 | 13.169 | 0 |
| 950 | 0.63 | 0.93 | 0.93 | 0.70 | 0.5 | 13.173 | 0 |
| 1150 | 0.14 | 0.79 | 0.72 | 0.28 | 18.3 | 13.604 | 177 F, 9 Mo |

The framework stood for 50 ps at 300, 500, 725, 950 and 1150 K. Relaxed at 0 K, the last frame from 300, 500 and 950 K returned to the starting structure. That from 1150 K ended 18.3 meV per atom above the starting structure, with 186 atoms more than 0.7 Å from any starting site of their element, and 725 K gave a higher state too. F diffused through the standing framework at 1150 K, with D = 3.4 × 10⁻⁶ cm²/s at 1150 K.

### Thermal motion

The atoms' paths were followed over the last 40 ps of each run.

The mean squared displacement of F, in Å²:

| Time (ps) | 300 K | 500 K | 725 K | 950 K | 1150 K |
| --- | --- | --- | --- | --- | --- |
| 0.05 | 0.051 | 0.088 | 0.127 | 0.168 | 0.210 |
| 0.10 | 0.095 | 0.165 | 0.240 | 0.325 | 0.426 |
| 0.15 | 0.103 | 0.180 | 0.266 | 0.376 | 0.538 |
| 0.25 | 0.099 | 0.178 | 0.271 | 0.411 | 0.695 |
| 0.45 | 0.090 | 0.163 | 0.247 | 0.367 | 0.788 |
| 0.75 | 0.084 | 0.146 | 0.229 | 0.343 | 0.880 |
| 1.35 | 0.083 | 0.155 | 0.233 | 0.349 | 1.059 |
| 2.30 | 0.088 | 0.159 | 0.242 | 0.358 | 1.312 |
| 4.00 | 0.086 | 0.156 | 0.233 | 0.343 | 1.702 |
| 6.00 | 0.091 | 0.157 | 0.243 | 0.356 | 2.110 |
| 8.00 | 0.085 | 0.150 | 0.237 | 0.349 | 2.505 |
| 10.00 | 0.087 | 0.152 | 0.239 | 0.343 | 2.932 |
| 12.00 | 0.086 | 0.152 | 0.239 | 0.339 | 3.336 |
| 14.00 | 0.086 | 0.154 | 0.238 | 0.358 | 3.764 |
| 16.00 | 0.083 | 0.153 | 0.248 | 0.353 | 4.168 |

The mean squared displacement of Co, in Å²:

| Time (ps) | 300 K | 500 K | 725 K | 950 K | 1150 K |
| --- | --- | --- | --- | --- | --- |
| 0.05 | 0.021 | 0.038 | 0.055 | 0.073 | 0.093 |
| 0.10 | 0.041 | 0.075 | 0.111 | 0.156 | 0.211 |
| 0.15 | 0.050 | 0.089 | 0.133 | 0.190 | 0.275 |
| 0.25 | 0.059 | 0.105 | 0.156 | 0.227 | 0.351 |
| 0.45 | 0.047 | 0.090 | 0.136 | 0.208 | 0.377 |
| 0.75 | 0.043 | 0.077 | 0.122 | 0.183 | 0.384 |
| 1.35 | 0.043 | 0.085 | 0.124 | 0.185 | 0.409 |
| 2.30 | 0.048 | 0.091 | 0.134 | 0.198 | 0.438 |
| 4.00 | 0.045 | 0.084 | 0.123 | 0.190 | 0.473 |
| 6.00 | 0.048 | 0.091 | 0.130 | 0.196 | 0.512 |
| 8.00 | 0.044 | 0.084 | 0.123 | 0.190 | 0.485 |
| 10.00 | 0.045 | 0.084 | 0.126 | 0.195 | 0.517 |
| 12.00 | 0.044 | 0.083 | 0.124 | 0.185 | 0.523 |
| 14.00 | 0.047 | 0.087 | 0.130 | 0.197 | 0.568 |
| 16.00 | 0.043 | 0.085 | 0.127 | 0.206 | 0.544 |

The mean squared displacement of Mo, in Å²:

| Time (ps) | 300 K | 500 K | 725 K | 950 K | 1150 K |
| --- | --- | --- | --- | --- | --- |
| 0.05 | 0.012 | 0.020 | 0.029 | 0.039 | 0.048 |
| 0.10 | 0.029 | 0.049 | 0.070 | 0.095 | 0.114 |
| 0.15 | 0.044 | 0.074 | 0.107 | 0.146 | 0.176 |
| 0.25 | 0.057 | 0.099 | 0.145 | 0.207 | 0.260 |
| 0.45 | 0.042 | 0.077 | 0.120 | 0.185 | 0.291 |
| 0.75 | 0.038 | 0.062 | 0.103 | 0.155 | 0.296 |
| 1.35 | 0.039 | 0.073 | 0.107 | 0.162 | 0.320 |
| 2.30 | 0.042 | 0.077 | 0.117 | 0.169 | 0.362 |
| 4.00 | 0.040 | 0.072 | 0.106 | 0.156 | 0.410 |
| 6.00 | 0.045 | 0.076 | 0.116 | 0.166 | 0.445 |
| 8.00 | 0.039 | 0.068 | 0.106 | 0.160 | 0.448 |
| 10.00 | 0.041 | 0.070 | 0.111 | 0.165 | 0.490 |
| 12.00 | 0.039 | 0.068 | 0.112 | 0.155 | 0.501 |
| 14.00 | 0.041 | 0.072 | 0.111 | 0.163 | 0.545 |
| 16.00 | 0.037 | 0.071 | 0.114 | 0.161 | 0.524 |

U is the variance of an atom's position along one direction, for the atoms that kept to one site, with their mean position over each picosecond within 1 Å of it, and B = 8π²U is the thermal factor that diffraction would measure. Their errors are from the scatter among copies of one site, and from how far the run was off its temperature, and are doubled, since the copies don't move independently. The counts and the furthest move compare an atom's mean position in the last picosecond with that in the first, so they leave out vibration and fast turning. D is a sixth of the slope of the mean squared displacement, between a tenth and four tenths of the run. It is resolved if it's over three times its error, from resampling the atoms, and ten atoms went beyond 2 Å, or if it's over twice its error and five went beyond 6 Å. The element then diffuses if two went beyond 6 Å, and otherwise D is an upper limit. Short of that, it changes place if any atom went beyond 2 Å, and strays if over a quarter of its atoms didn't keep to one site. Otherwise it vibrates, off its site if half its atoms ended over 0.5 Å from any.

| T (K) | Element | Atoms | Kept one site | Median from a site (Å) | U (Å²) | B (Å²) | Over 2 Å | Over 6 Å | Furthest (Å) | D (cm²/s) | Verdict |
| --- | --- | --- | --- | --- | --- | --- | --- | --- | --- | --- | --- |
| 300 | F | 312 | 312 | 0.03 | 0.0142 ± 0.0002 | 1.12 ± 0.02 | 0 | 0 | 0.1 | not resolved | vibrates |
| 300 | Co | 36 | 36 | 0.02 | 0.0075 ± 0.0002 | 0.59 ± 0.01 | 0 | 0 | 0.1 | not resolved | vibrates |
| 300 | Mo | 60 | 60 | 0.02 | 0.0066 ± 0.0001 | 0.52 ± 0.01 | 0 | 0 | 0.1 | not resolved | vibrates |
| 500 | F | 312 | 312 | 0.06 | 0.0255 ± 0.0003 | 2.02 ± 0.02 | 0 | 0 | 0.1 | not resolved | vibrates |
| 500 | Co | 36 | 36 | 0.03 | 0.0137 ± 0.0002 | 1.08 ± 0.02 | 0 | 0 | 0.1 | not resolved | vibrates |
| 500 | Mo | 60 | 60 | 0.03 | 0.0116 ± 0.0002 | 0.92 ± 0.02 | 0 | 0 | 0.1 | not resolved | vibrates |
| 725 | F | 312 | 312 | 0.10 | 0.0394 ± 0.0006 | 3.11 ± 0.05 | 0 | 0 | 0.8 | not resolved | vibrates |
| 725 | Co | 36 | 36 | 0.06 | 0.0211 ± 0.0004 | 1.67 ± 0.04 | 0 | 0 | 0.3 | not resolved | vibrates |
| 725 | Mo | 60 | 60 | 0.05 | 0.0183 ± 0.0005 | 1.45 ± 0.04 | 0 | 0 | 0.7 | not resolved | vibrates |
| 950 | F | 312 | 310 | 0.15 | 0.0586 ± 0.0008 | 4.62 ± 0.06 | 0 | 0 | 0.4 | not resolved | vibrates |
| 950 | Co | 36 | 36 | 0.07 | 0.0317 ± 0.0006 | 2.50 ± 0.05 | 0 | 0 | 0.2 | not resolved | vibrates |
| 950 | Mo | 60 | 60 | 0.06 | 0.0272 ± 0.0008 | 2.15 ± 0.06 | 0 | 0 | 0.2 | not resolved | vibrates |
| 1150 | F | 312 | 36 | 0.71 | 0.1204 ± 0.0028 | 9.51 ± 0.22 | 145 | 5 | 8.0 | 3.43e-6 ± 2.93e-7 | diffuses |
| 1150 | Co | 36 | 30 | 0.30 | 0.0793 ± 0.0053 | 6.26 ± 0.42 | 0 | 0 | 0.7 | not resolved | vibrates |
| 1150 | Mo | 60 | 42 | 0.40 | 0.0651 ± 0.0039 | 5.14 ± 0.31 | 0 | 0 | 1.4 | not resolved | strays |

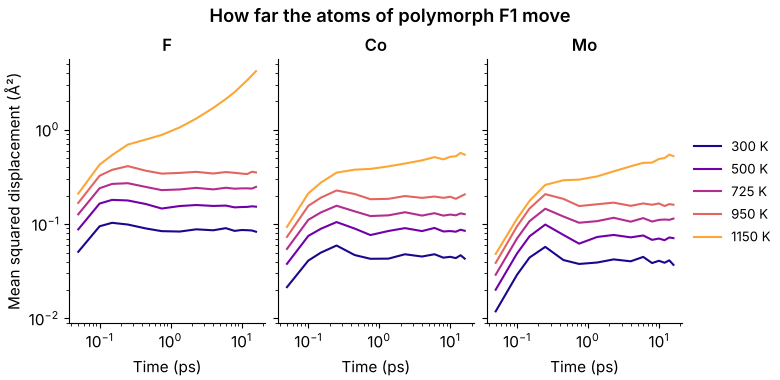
Each element's mean squared displacement against time in polymorph F1, with no defects put in. A level line is bounded motion, such as vibration or a group's turning, and one that keeps rising is hopping, diffusion or the sliding of layers or chains.

### Radial distributions

g(r) is the density of one element's atoms at a distance r from another's, over their mean density. It was gathered in the mean cell in steps of 0.05 Å, and is printed in steps of 0.1 Å from the first that isn't empty.

At 300 K:

| r (Å) | F–F | F–Co | F–Mo | Co–Co | Co–Mo | Mo–Mo |
| --- | --- | --- | --- | --- | --- | --- |
| 1.75 | 0 | 0 | 0.38 | 0 | 0 | 0 |
| 1.85 | 0 | 0.52 | 4.85 | 0 | 0 | 0 |
| 1.95 | 0 | 6.71 | 10.21 | 0 | 0 | 0 |
| 2.05 | 0 | 9.14 | 5.43 | 0 | 0 | 0 |
| 2.15 | 0 | 3.22 | 0.91 | 0 | 0 | 0 |
| 2.25 | 0.01 | 0.50 | 0.03 | 0 | 0 | 0 |
| 2.35 | 0.12 | 0.10 | 0 | 0 | 0 | 0 |
| 2.45 | 0.26 | 0.01 | 0 | 0 | 0 | 0 |
| 2.55 | 0.89 | 0 | 0 | 0 | 0 | 0 |
| 2.65 | 2.47 | 0 | 0 | 0 | 0 | 0 |
| 2.75 | 4.02 | 0 | 0 | 0 | 0 | 0 |
| 2.85 | 3.89 | 0.01 | 0.01 | 0 | 0 | 0 |
| 2.95 | 2.73 | 0.02 | 0.03 | 0 | 0 | 0 |
| 3.05 | 1.67 | 0.05 | 0.10 | 0 | 0 | 0 |
| 3.15 | 1.11 | 0.13 | 0.18 | 0 | 0 | 0.04 |
| 3.25 | 0.87 | 0.23 | 0.26 | 0 | 0 | 0.89 |
| 3.35 | 0.68 | 0.32 | 0.26 | 0 | 0 | 1.57 |
| 3.45 | 0.50 | 0.52 | 0.33 | 0 | 0.07 | 0.14 |
| 3.55 | 0.32 | 0.99 | 0.73 | 0 | 1.15 | 0 |
| 3.65 | 0.22 | 1.57 | 1.38 | 0 | 6.78 | 0 |
| 3.75 | 0.33 | 1.88 | 1.81 | 0 | 12.77 | 0 |
| 3.85 | 0.66 | 1.90 | 1.81 | 0 | 8.24 | 0 |
| 3.95 | 0.71 | 1.75 | 1.57 | 0 | 1.67 | 0.21 |
| 4.05 | 0.77 | 1.28 | 1.16 | 0 | 0.12 | 1.65 |
| 4.15 | 0.72 | 0.70 | 0.80 | 0 | 0 | 1.51 |
| 4.25 | 0.62 | 0.48 | 0.64 | 0 | 0 | 0.11 |
| 4.35 | 0.60 | 0.71 | 0.91 | 0 | 0 | 0.10 |
| 4.45 | 0.61 | 1.19 | 1.52 | 0 | 0 | 0.21 |
| 4.55 | 0.71 | 1.58 | 2.03 | 0 | 0 | 0.45 |
| 4.65 | 0.88 | 1.81 | 2.24 | 0 | 0 | 0.56 |
| 4.75 | 1.09 | 1.92 | 1.99 | 0.11 | 0 | 0.80 |
| 4.85 | 1.24 | 1.59 | 1.49 | 0.57 | 0 | 1.09 |
| 4.95 | 1.42 | 1.15 | 0.91 | 2.38 | 0.03 | 1.82 |
| 5.05 | 1.54 | 0.66 | 0.47 | 5.58 | 0.19 | 3.88 |
| 5.15 | 1.64 | 0.33 | 0.23 | 7.08 | 0.50 | 5.19 |
| 5.25 | 1.62 | 0.21 | 0.21 | 5.35 | 0.63 | 4.34 |
| 5.35 | 1.62 | 0.28 | 0.28 | 4.03 | 0.36 | 3.20 |
| 5.45 | 1.56 | 0.60 | 0.45 | 4.19 | 0.06 | 3.28 |
| 5.55 | 1.42 | 1.24 | 0.73 | 3.24 | 0.01 | 2.80 |
| 5.65 | 1.14 | 1.55 | 1.10 | 1.72 | 0.03 | 1.46 |
| 5.75 | 0.81 | 1.25 | 1.33 | 0.60 | 0.23 | 0.46 |
| 5.85 | 0.56 | 1.00 | 1.26 | 0.05 | 0.59 | 0.10 |
| 5.95 | 0.46 | 1.05 | 1.17 | 0 | 0.96 | 0.01 |

At 500 K:

| r (Å) | F–F | F–Co | F–Mo | Co–Co | Co–Mo | Mo–Mo |
| --- | --- | --- | --- | --- | --- | --- |
| 1.75 | 0 | 0.01 | 0.62 | 0 | 0 | 0 |
| 1.85 | 0 | 1.30 | 5.09 | 0 | 0 | 0 |
| 1.95 | 0 | 6.49 | 9.52 | 0 | 0 | 0 |
| 2.05 | 0 | 7.33 | 5.47 | 0 | 0 | 0 |
| 2.15 | 0 | 3.65 | 1.30 | 0 | 0 | 0 |
| 2.25 | 0.03 | 1.21 | 0.17 | 0 | 0 | 0 |
| 2.35 | 0.18 | 0.31 | 0.01 | 0 | 0 | 0 |
| 2.45 | 0.49 | 0.09 | 0 | 0 | 0 | 0 |
| 2.55 | 1.30 | 0.02 | 0 | 0 | 0 | 0 |
| 2.65 | 2.50 | 0.01 | 0 | 0 | 0 | 0 |
| 2.75 | 3.39 | 0.01 | 0.01 | 0 | 0 | 0 |
| 2.85 | 3.36 | 0.02 | 0.01 | 0 | 0 | 0 |
| 2.95 | 2.58 | 0.04 | 0.04 | 0 | 0 | 0 |
| 3.05 | 1.78 | 0.07 | 0.09 | 0 | 0 | 0 |
| 3.15 | 1.20 | 0.12 | 0.14 | 0 | 0 | 0.10 |
| 3.25 | 0.84 | 0.22 | 0.20 | 0 | 0 | 0.91 |
| 3.35 | 0.68 | 0.32 | 0.26 | 0 | 0.01 | 1.22 |
| 3.45 | 0.57 | 0.48 | 0.38 | 0 | 0.26 | 0.42 |
| 3.55 | 0.45 | 0.90 | 0.68 | 0 | 1.62 | 0.03 |
| 3.65 | 0.37 | 1.31 | 1.14 | 0 | 5.66 | 0 |
| 3.75 | 0.50 | 1.70 | 1.51 | 0 | 10.11 | 0 |
| 3.85 | 0.68 | 1.81 | 1.72 | 0 | 8.59 | 0.01 |
| 3.95 | 0.73 | 1.67 | 1.61 | 0 | 3.78 | 0.36 |
| 4.05 | 0.70 | 1.37 | 1.29 | 0 | 0.81 | 1.57 |
| 4.15 | 0.64 | 0.97 | 1.04 | 0 | 0.15 | 1.29 |
| 4.25 | 0.62 | 0.82 | 0.93 | 0 | 0.04 | 0.35 |
| 4.35 | 0.64 | 0.89 | 1.07 | 0 | 0 | 0.11 |
| 4.45 | 0.71 | 1.19 | 1.43 | 0 | 0 | 0.19 |
| 4.55 | 0.79 | 1.48 | 1.79 | 0.01 | 0 | 0.28 |
| 4.65 | 0.90 | 1.60 | 1.97 | 0.03 | 0 | 0.45 |
| 4.75 | 1.04 | 1.60 | 1.79 | 0.13 | 0 | 0.66 |
| 4.85 | 1.13 | 1.38 | 1.44 | 0.62 | 0.02 | 1.03 |
| 4.95 | 1.27 | 1.11 | 1.04 | 1.90 | 0.09 | 1.67 |
| 5.05 | 1.40 | 0.84 | 0.69 | 3.89 | 0.27 | 2.92 |
| 5.15 | 1.53 | 0.62 | 0.45 | 5.60 | 0.49 | 4.31 |
| 5.25 | 1.62 | 0.44 | 0.35 | 6.17 | 0.48 | 4.85 |
| 5.35 | 1.63 | 0.42 | 0.34 | 5.43 | 0.31 | 4.21 |
| 5.45 | 1.58 | 0.65 | 0.46 | 4.36 | 0.12 | 3.49 |
| 5.55 | 1.41 | 1.03 | 0.68 | 3.45 | 0.04 | 2.78 |
| 5.65 | 1.18 | 1.36 | 0.97 | 2.12 | 0.08 | 1.77 |
| 5.75 | 0.91 | 1.38 | 1.21 | 1.01 | 0.24 | 0.80 |
| 5.85 | 0.68 | 1.13 | 1.28 | 0.27 | 0.44 | 0.27 |
| 5.95 | 0.55 | 1.02 | 1.28 | 0.08 | 0.76 | 0.06 |

At 725 K:

| r (Å) | F–F | F–Co | F–Mo | Co–Co | Co–Mo | Mo–Mo |
| --- | --- | --- | --- | --- | --- | --- |
| 1.75 | 0 | 0.10 | 0.80 | 0 | 0 | 0 |
| 1.85 | 0 | 1.78 | 5.19 | 0 | 0 | 0 |
| 1.95 | 0 | 5.97 | 8.92 | 0 | 0 | 0 |
| 2.05 | 0 | 6.35 | 5.53 | 0 | 0 | 0 |
| 2.15 | 0.01 | 3.80 | 1.57 | 0 | 0 | 0 |
| 2.25 | 0.07 | 1.58 | 0.32 | 0 | 0 | 0 |
| 2.35 | 0.29 | 0.55 | 0.05 | 0 | 0 | 0 |
| 2.45 | 0.75 | 0.20 | 0.01 | 0 | 0 | 0 |
| 2.55 | 1.57 | 0.08 | 0 | 0 | 0 | 0 |
| 2.65 | 2.45 | 0.02 | 0.01 | 0 | 0 | 0.01 |
| 2.75 | 2.96 | 0.03 | 0.01 | 0 | 0 | 0.01 |
| 2.85 | 2.93 | 0.04 | 0.03 | 0 | 0 | 0 |
| 2.95 | 2.41 | 0.05 | 0.05 | 0 | 0 | 0 |
| 3.05 | 1.81 | 0.10 | 0.09 | 0 | 0 | 0.01 |
| 3.15 | 1.25 | 0.14 | 0.14 | 0 | 0 | 0.12 |
| 3.25 | 0.88 | 0.19 | 0.19 | 0 | 0.01 | 0.79 |
| 3.35 | 0.70 | 0.37 | 0.28 | 0 | 0.05 | 1.14 |
| 3.45 | 0.58 | 0.56 | 0.43 | 0 | 0.41 | 0.49 |
| 3.55 | 0.51 | 0.78 | 0.65 | 0 | 1.86 | 0.10 |
| 3.65 | 0.46 | 1.15 | 1.03 | 0 | 5.00 | 0.01 |
| 3.75 | 0.59 | 1.47 | 1.37 | 0 | 8.50 | 0.04 |
| 3.85 | 0.71 | 1.65 | 1.49 | 0 | 8.41 | 0.08 |
| 3.95 | 0.74 | 1.64 | 1.49 | 0 | 4.68 | 0.57 |
| 4.05 | 0.73 | 1.44 | 1.36 | 0 | 1.61 | 1.42 |
| 4.15 | 0.65 | 1.14 | 1.20 | 0 | 0.42 | 1.20 |
| 4.25 | 0.64 | 1.03 | 1.15 | 0 | 0.12 | 0.40 |
| 4.35 | 0.68 | 1.02 | 1.24 | 0 | 0.04 | 0.14 |
| 4.45 | 0.74 | 1.18 | 1.45 | 0.01 | 0 | 0.22 |
| 4.55 | 0.83 | 1.42 | 1.70 | 0.02 | 0.01 | 0.29 |
| 4.65 | 0.92 | 1.54 | 1.73 | 0.15 | 0.01 | 0.43 |
| 4.75 | 1.01 | 1.46 | 1.62 | 0.31 | 0.01 | 0.68 |
| 4.85 | 1.12 | 1.27 | 1.36 | 0.66 | 0.05 | 1.06 |
| 4.95 | 1.22 | 1.06 | 1.06 | 1.68 | 0.15 | 1.58 |
| 5.05 | 1.32 | 0.87 | 0.78 | 3.09 | 0.26 | 2.58 |
| 5.15 | 1.43 | 0.71 | 0.60 | 4.59 | 0.40 | 3.69 |
| 5.25 | 1.52 | 0.60 | 0.47 | 5.62 | 0.42 | 4.44 |
| 5.35 | 1.57 | 0.56 | 0.43 | 5.68 | 0.29 | 4.39 |
| 5.45 | 1.51 | 0.72 | 0.51 | 4.78 | 0.20 | 3.67 |
| 5.55 | 1.38 | 1.00 | 0.67 | 3.62 | 0.12 | 2.79 |
| 5.65 | 1.20 | 1.26 | 0.94 | 2.47 | 0.16 | 2.03 |
| 5.75 | 0.98 | 1.30 | 1.14 | 1.44 | 0.26 | 1.12 |
| 5.85 | 0.79 | 1.20 | 1.26 | 0.63 | 0.47 | 0.52 |
| 5.95 | 0.66 | 1.05 | 1.29 | 0.22 | 0.69 | 0.19 |

At 950 K:

| r (Å) | F–F | F–Co | F–Mo | Co–Co | Co–Mo | Mo–Mo |
| --- | --- | --- | --- | --- | --- | --- |
| 1.75 | 0 | 0.18 | 0.99 | 0 | 0 | 0 |
| 1.85 | 0 | 2.20 | 5.46 | 0 | 0 | 0 |
| 1.95 | 0 | 5.76 | 8.45 | 0 | 0 | 0 |
| 2.05 | 0 | 5.76 | 5.46 | 0 | 0 | 0 |
| 2.15 | 0.02 | 3.61 | 1.94 | 0 | 0 | 0 |
| 2.25 | 0.13 | 1.68 | 0.46 | 0 | 0 | 0 |
| 2.35 | 0.43 | 0.85 | 0.09 | 0 | 0 | 0 |
| 2.45 | 0.95 | 0.36 | 0.02 | 0 | 0 | 0 |
| 2.55 | 1.67 | 0.20 | 0.01 | 0 | 0 | 0 |
| 2.65 | 2.35 | 0.10 | 0.01 | 0 | 0 | 0.01 |
| 2.75 | 2.69 | 0.06 | 0.02 | 0 | 0 | 0 |
| 2.85 | 2.61 | 0.06 | 0.03 | 0 | 0 | 0 |
| 2.95 | 2.23 | 0.07 | 0.05 | 0 | 0 | 0.01 |
| 3.05 | 1.71 | 0.10 | 0.08 | 0 | 0 | 0.01 |
| 3.15 | 1.29 | 0.14 | 0.13 | 0 | 0.01 | 0.20 |
| 3.25 | 0.91 | 0.21 | 0.19 | 0 | 0.03 | 0.62 |
| 3.35 | 0.71 | 0.32 | 0.25 | 0 | 0.14 | 0.97 |
| 3.45 | 0.60 | 0.48 | 0.40 | 0 | 0.53 | 0.67 |
| 3.55 | 0.54 | 0.69 | 0.58 | 0 | 1.76 | 0.17 |
| 3.65 | 0.54 | 0.99 | 0.84 | 0 | 4.26 | 0.04 |
| 3.75 | 0.66 | 1.28 | 1.16 | 0 | 6.95 | 0.05 |
| 3.85 | 0.78 | 1.44 | 1.32 | 0 | 7.76 | 0.17 |
| 3.95 | 0.83 | 1.48 | 1.43 | 0 | 5.44 | 0.66 |
| 4.05 | 0.77 | 1.46 | 1.44 | 0 | 2.73 | 1.21 |
| 4.15 | 0.69 | 1.37 | 1.34 | 0 | 1.05 | 1.08 |
| 4.25 | 0.69 | 1.28 | 1.35 | 0 | 0.45 | 0.54 |
| 4.35 | 0.71 | 1.25 | 1.39 | 0 | 0.18 | 0.22 |
| 4.45 | 0.77 | 1.34 | 1.51 | 0.03 | 0.06 | 0.19 |
| 4.55 | 0.85 | 1.43 | 1.62 | 0.03 | 0.03 | 0.28 |
| 4.65 | 0.92 | 1.37 | 1.63 | 0.14 | 0.01 | 0.42 |
| 4.75 | 0.99 | 1.30 | 1.45 | 0.31 | 0.04 | 0.63 |
| 4.85 | 1.07 | 1.17 | 1.28 | 0.58 | 0.08 | 0.91 |
| 4.95 | 1.15 | 0.99 | 1.04 | 1.35 | 0.16 | 1.31 |
| 5.05 | 1.24 | 0.82 | 0.84 | 2.45 | 0.27 | 2.05 |
| 5.15 | 1.34 | 0.73 | 0.69 | 3.59 | 0.33 | 3.04 |
| 5.25 | 1.41 | 0.72 | 0.61 | 4.78 | 0.40 | 4.00 |
| 5.35 | 1.45 | 0.74 | 0.59 | 5.33 | 0.26 | 4.22 |
| 5.45 | 1.44 | 0.81 | 0.62 | 5.08 | 0.24 | 4.05 |
| 5.55 | 1.37 | 1.02 | 0.75 | 4.19 | 0.18 | 3.32 |
| 5.65 | 1.23 | 1.22 | 0.92 | 3.30 | 0.21 | 2.41 |
| 5.75 | 1.05 | 1.29 | 1.09 | 1.95 | 0.27 | 1.60 |
| 5.85 | 0.90 | 1.24 | 1.20 | 1.14 | 0.41 | 0.84 |
| 5.95 | 0.77 | 1.09 | 1.26 | 0.64 | 0.62 | 0.39 |

At 1150 K:

| r (Å) | F–F | F–Co | F–Mo | Co–Co | Co–Mo | Mo–Mo |
| --- | --- | --- | --- | --- | --- | --- |
| 1.65 | 0 | 0.01 | 0.03 | 0 | 0 | 0 |
| 1.75 | 0 | 0.50 | 1.07 | 0 | 0 | 0 |
| 1.85 | 0 | 2.76 | 5.37 | 0 | 0 | 0 |
| 1.95 | 0 | 5.25 | 8.14 | 0 | 0 | 0 |
| 2.05 | 0.03 | 4.96 | 5.90 | 0 | 0 | 0 |
| 2.15 | 0.14 | 3.25 | 2.35 | 0 | 0 | 0 |
| 2.25 | 0.41 | 1.77 | 0.68 | 0 | 0 | 0 |
| 2.35 | 0.88 | 0.96 | 0.25 | 0 | 0 | 0 |
| 2.45 | 1.41 | 0.55 | 0.10 | 0 | 0 | 0 |
| 2.55 | 1.90 | 0.35 | 0.05 | 0 | 0 | 0 |
| 2.65 | 2.19 | 0.26 | 0.05 | 0 | 0 | 0 |
| 2.75 | 2.25 | 0.19 | 0.04 | 0 | 0 | 0 |
| 2.85 | 2.02 | 0.17 | 0.05 | 0 | 0 | 0 |
| 2.95 | 1.75 | 0.16 | 0.08 | 0 | 0.02 | 0 |
| 3.05 | 1.41 | 0.18 | 0.10 | 0 | 0.05 | 0.01 |
| 3.15 | 1.14 | 0.20 | 0.12 | 0 | 0.15 | 0.01 |
| 3.25 | 0.87 | 0.22 | 0.16 | 0 | 0.24 | 0.05 |
| 3.35 | 0.70 | 0.29 | 0.21 | 0 | 0.38 | 0.11 |
| 3.45 | 0.62 | 0.37 | 0.32 | 0 | 0.66 | 0.17 |
| 3.55 | 0.60 | 0.45 | 0.41 | 0 | 1.17 | 0.28 |
| 3.65 | 0.65 | 0.61 | 0.55 | 0 | 2.59 | 0.42 |
| 3.75 | 0.77 | 0.83 | 0.74 | 0 | 4.67 | 0.89 |
| 3.85 | 0.88 | 0.99 | 0.99 | 0 | 6.21 | 1.43 |
| 3.95 | 0.94 | 1.22 | 1.18 | 0.01 | 5.96 | 2.19 |
| 4.05 | 0.91 | 1.42 | 1.39 | 0.02 | 3.90 | 1.98 |
| 4.15 | 0.87 | 1.65 | 1.58 | 0.02 | 2.10 | 1.20 |
| 4.25 | 0.86 | 1.74 | 1.75 | 0.04 | 1.09 | 0.66 |
| 4.35 | 0.87 | 1.79 | 1.78 | 0.07 | 0.60 | 0.36 |
| 4.45 | 0.90 | 1.74 | 1.72 | 0.06 | 0.33 | 0.25 |
| 4.55 | 0.95 | 1.66 | 1.69 | 0.16 | 0.25 | 0.23 |
| 4.65 | 0.99 | 1.44 | 1.48 | 0.22 | 0.18 | 0.25 |
| 4.75 | 1.04 | 1.23 | 1.24 | 0.32 | 0.14 | 0.34 |
| 4.85 | 1.08 | 0.99 | 1.05 | 0.60 | 0.14 | 0.47 |
| 4.95 | 1.11 | 0.84 | 0.88 | 1.01 | 0.19 | 0.75 |
| 5.05 | 1.12 | 0.70 | 0.79 | 1.67 | 0.26 | 1.19 |
| 5.15 | 1.13 | 0.66 | 0.70 | 2.18 | 0.40 | 1.70 |
| 5.25 | 1.15 | 0.66 | 0.68 | 3.14 | 0.51 | 2.32 |
| 5.35 | 1.14 | 0.74 | 0.74 | 3.41 | 0.65 | 2.94 |
| 5.45 | 1.13 | 0.82 | 0.79 | 3.96 | 0.78 | 3.20 |
| 5.55 | 1.10 | 1.00 | 0.93 | 3.92 | 0.91 | 3.07 |
| 5.65 | 1.06 | 1.15 | 1.06 | 3.68 | 0.99 | 2.79 |
| 5.75 | 1.01 | 1.25 | 1.18 | 3.05 | 0.97 | 2.30 |
| 5.85 | 0.99 | 1.30 | 1.29 | 2.32 | 0.84 | 1.65 |
| 5.95 | 0.97 | 1.22 | 1.29 | 1.57 | 0.75 | 1.19 |

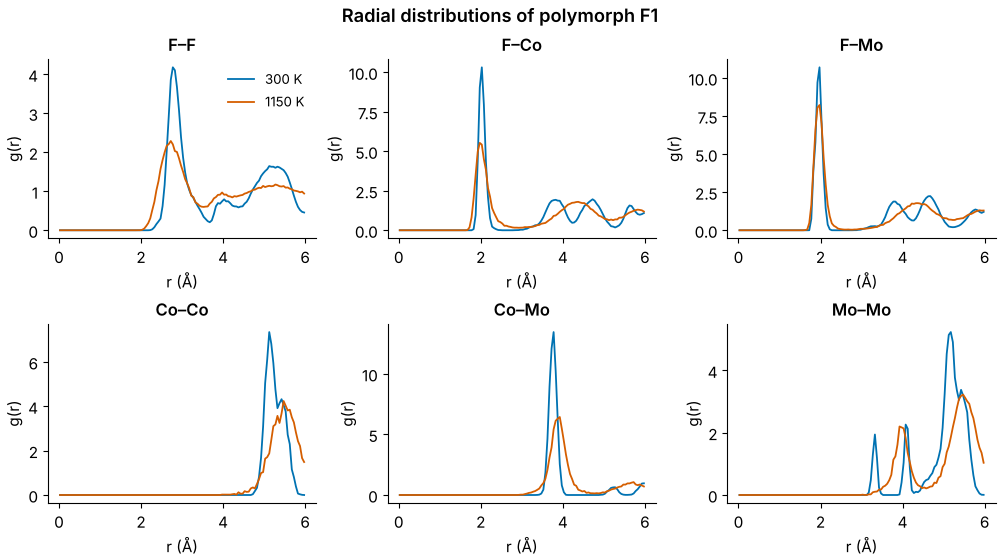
The radial distribution of each pair of elements in polymorph F1, at 300 and 1150 K.

The number of neighbours is the integral of 4πr²ρ g(r) out to the minimum after the first peak, on the finer steps. A peak under 0.8 doesn't count, and a pair is left out unless g(r), smoothed, then falls to under 1 and under 0.6 of the peak within the range gathered.

| T (K) | Pair | Peak (Å) | Height | Minimum (Å) | Of the second round the first | Of the first round the second |
| --- | --- | --- | --- | --- | --- | --- |
| 300 | F–F | 2.78 | 4.2 | 3.65 | 11.90 | 11.90 |
| 500 | F–F | 2.78 | 3.5 | 3.65 | 11.61 | 11.61 |
| 725 | F–F | 2.78 | 3.1 | 3.65 | 11.37 | 11.37 |
| 950 | F–F | 2.78 | 2.7 | 3.60 | 10.67 | 10.67 |
| 1150 | F–F | 2.73 | 2.3 | 3.55 | 9.52 | 9.52 |
| 300 | F–Co | 2.02 | 10.3 | 2.65 | 0.69 | 6.00 |
| 500 | F–Co | 2.02 | 8.1 | 2.70 | 0.69 | 6.00 |
| 725 | F–Co | 1.98 | 6.9 | 2.75 | 0.69 | 6.00 |
| 950 | F–Co | 1.98 | 6.5 | 2.85 | 0.69 | 6.02 |
| 1150 | F–Co | 1.98 | 5.5 | 2.95 | 0.70 | 6.04 |
| 300 | F–Mo | 1.98 | 10.7 | 2.50 | 1.15 | 6.00 |
| 500 | F–Mo | 1.98 | 10.0 | 2.50 | 1.15 | 6.00 |
| 725 | F–Mo | 1.98 | 9.0 | 2.60 | 1.16 | 6.01 |
| 950 | F–Mo | 1.93 | 8.5 | 2.65 | 1.16 | 6.01 |
| 1150 | F–Mo | 1.98 | 8.2 | 2.75 | 1.19 | 6.21 |
| 300 | Co–Mo | 3.78 | 13.5 | 4.25 | 6.00 | 3.60 |
| 500 | Co–Mo | 3.78 | 10.9 | 4.45 | 6.00 | 3.60 |
| 725 | Co–Mo | 3.83 | 9.3 | 4.55 | 6.00 | 3.60 |
| 950 | Co–Mo | 3.83 | 8.0 | 4.65 | 6.00 | 3.60 |
| 1150 | Co–Mo | 3.93 | 6.4 | 4.80 | 5.89 | 3.53 |
| 300 | Mo–Mo | 3.33 | 1.9 | 3.65 | 0.40 | 0.40 |
| 500 | Mo–Mo | 3.33 | 1.4 | 3.75 | 0.40 | 0.40 |
| 725 | Mo–Mo | 3.33 | 1.2 | 3.70 | 0.40 | 0.40 |
| 950 | Mo–Mo | 3.33 | 1.1 | 3.70 | 0.39 | 0.39 |
| 1150 | Mo–Mo | 3.93 | 2.2 | 4.60 | 2.05 | 2.05 |

### Vibrational spectra

Each element's spectrum is the power of the Fourier transform of its velocities, in overlapping windows of 4 ps, with the frequencies corrected for the time step. For comparison the 1224 harmonic modes of the same box were found at 0 K by finite displacements, up to 21.9 THz, and none is imaginary beyond 0.3i THz. The difference between the two is from expansion and anharmonic motion.

The spectrum of F in 1/THz, smoothed by a Gaussian of σ = 0.30 THz, up to 24.8 THz and without the empty rows:

| THz | Harmonic | 300 K | 500 K | 725 K | 950 K | 1150 K |
| --- | --- | --- | --- | --- | --- | --- |
| 0.25 | 0.002 | 0.000 | 0.000 | 0.001 | 0.001 | 0.011 |
| 0.75 | 0.004 | 0.005 | 0.004 | 0.006 | 0.009 | 0.026 |
| 1.25 | 0.015 | 0.019 | 0.018 | 0.020 | 0.027 | 0.045 |
| 1.75 | 0.029 | 0.033 | 0.034 | 0.037 | 0.047 | 0.060 |
| 2.25 | 0.043 | 0.046 | 0.050 | 0.056 | 0.068 | 0.070 |
| 2.75 | 0.068 | 0.074 | 0.078 | 0.080 | 0.082 | 0.074 |
| 3.25 | 0.091 | 0.091 | 0.090 | 0.086 | 0.083 | 0.075 |
| 3.75 | 0.089 | 0.084 | 0.082 | 0.081 | 0.079 | 0.076 |
| 4.25 | 0.088 | 0.090 | 0.088 | 0.091 | 0.086 | 0.079 |
| 4.75 | 0.105 | 0.102 | 0.097 | 0.100 | 0.095 | 0.085 |
| 5.25 | 0.105 | 0.101 | 0.102 | 0.099 | 0.099 | 0.090 |
| 5.75 | 0.101 | 0.100 | 0.103 | 0.099 | 0.099 | 0.092 |
| 6.25 | 0.093 | 0.098 | 0.103 | 0.099 | 0.099 | 0.092 |
| 6.75 | 0.096 | 0.101 | 0.101 | 0.100 | 0.099 | 0.089 |
| 7.25 | 0.092 | 0.092 | 0.093 | 0.094 | 0.095 | 0.084 |
| 7.75 | 0.061 | 0.072 | 0.078 | 0.085 | 0.083 | 0.075 |
| 8.25 | 0.065 | 0.070 | 0.073 | 0.073 | 0.067 | 0.063 |
| 8.75 | 0.071 | 0.064 | 0.060 | 0.055 | 0.051 | 0.052 |
| 9.25 | 0.058 | 0.049 | 0.042 | 0.041 | 0.037 | 0.043 |
| 9.75 | 0.043 | 0.033 | 0.030 | 0.031 | 0.029 | 0.036 |
| 10.25 | 0.021 | 0.024 | 0.024 | 0.024 | 0.025 | 0.031 |
| 10.75 | 0.016 | 0.020 | 0.020 | 0.022 | 0.023 | 0.027 |
| 11.25 | 0.014 | 0.018 | 0.020 | 0.022 | 0.022 | 0.026 |
| 11.75 | 0.021 | 0.018 | 0.021 | 0.022 | 0.022 | 0.026 |
| 12.25 | 0.009 | 0.019 | 0.022 | 0.023 | 0.023 | 0.026 |
| 12.75 | 0.016 | 0.019 | 0.021 | 0.024 | 0.025 | 0.028 |
| 13.25 | 0.007 | 0.015 | 0.021 | 0.026 | 0.028 | 0.031 |
| 13.75 | 0.001 | 0.018 | 0.026 | 0.030 | 0.033 | 0.035 |
| 14.25 | 0.012 | 0.026 | 0.033 | 0.036 | 0.038 | 0.039 |
| 14.75 | 0.028 | 0.041 | 0.044 | 0.043 | 0.042 | 0.041 |
| 15.25 | 0.062 | 0.057 | 0.052 | 0.046 | 0.044 | 0.041 |
| 15.75 | 0.068 | 0.054 | 0.048 | 0.046 | 0.043 | 0.039 |
| 16.25 | 0.057 | 0.052 | 0.047 | 0.042 | 0.040 | 0.036 |
| 16.75 | 0.060 | 0.052 | 0.043 | 0.038 | 0.033 | 0.032 |
| 17.25 | 0.067 | 0.043 | 0.035 | 0.030 | 0.027 | 0.028 |
| 17.75 | 0.049 | 0.028 | 0.025 | 0.023 | 0.024 | 0.025 |
| 18.25 | 0.022 | 0.018 | 0.021 | 0.021 | 0.021 | 0.024 |
| 18.75 | 0.016 | 0.021 | 0.023 | 0.021 | 0.020 | 0.023 |
| 19.25 | 0.030 | 0.024 | 0.021 | 0.020 | 0.020 | 0.023 |
| 19.75 | 0.023 | 0.023 | 0.022 | 0.021 | 0.022 | 0.021 |
| 20.25 | 0.026 | 0.028 | 0.024 | 0.023 | 0.022 | 0.017 |
| 20.75 | 0.018 | 0.019 | 0.017 | 0.018 | 0.018 | 0.013 |
| 21.25 | 0.014 | 0.016 | 0.015 | 0.015 | 0.014 | 0.010 |
| 21.75 | 0.017 | 0.011 | 0.010 | 0.010 | 0.008 | 0.007 |
| 22.25 | 0.006 | 0.003 | 0.004 | 0.004 | 0.004 | 0.005 |
| 22.75 | 0.000 | 0.001 | 0.002 | 0.002 | 0.003 | 0.004 |
| 23.25 | 0.000 | 0.001 | 0.001 | 0.002 | 0.002 | 0.003 |
| 23.75 | 0.000 | 0.001 | 0.001 | 0.001 | 0.002 | 0.003 |
| 24.25 | 0.000 | 0.001 | 0.001 | 0.001 | 0.002 | 0.002 |
| 24.75 | 0.000 | 0.000 | 0.001 | 0.001 | 0.001 | 0.002 |

The spectrum of Co in 1/THz, smoothed by a Gaussian of σ = 0.30 THz, up to 24.8 THz and without the empty rows:

| THz | Harmonic | 300 K | 500 K | 725 K | 950 K | 1150 K |
| --- | --- | --- | --- | --- | --- | --- |
| 0.25 | 0.005 | 0.001 | 0.001 | 0.002 | 0.003 | 0.013 |
| 0.75 | 0.011 | 0.013 | 0.012 | 0.015 | 0.021 | 0.040 |
| 1.25 | 0.041 | 0.050 | 0.045 | 0.048 | 0.061 | 0.075 |
| 1.75 | 0.072 | 0.079 | 0.075 | 0.078 | 0.091 | 0.105 |
| 2.25 | 0.080 | 0.083 | 0.084 | 0.090 | 0.102 | 0.111 |
| 2.75 | 0.081 | 0.087 | 0.090 | 0.094 | 0.098 | 0.109 |
| 3.25 | 0.079 | 0.082 | 0.083 | 0.085 | 0.095 | 0.115 |
| 3.75 | 0.072 | 0.077 | 0.088 | 0.099 | 0.112 | 0.133 |
| 4.25 | 0.108 | 0.118 | 0.138 | 0.148 | 0.155 | 0.149 |
| 4.75 | 0.154 | 0.160 | 0.177 | 0.177 | 0.182 | 0.153 |
| 5.25 | 0.159 | 0.165 | 0.177 | 0.175 | 0.169 | 0.148 |
| 5.75 | 0.134 | 0.139 | 0.153 | 0.151 | 0.140 | 0.132 |
| 6.25 | 0.102 | 0.111 | 0.115 | 0.112 | 0.105 | 0.109 |
| 6.75 | 0.101 | 0.091 | 0.084 | 0.083 | 0.081 | 0.083 |
| 7.25 | 0.073 | 0.073 | 0.069 | 0.069 | 0.069 | 0.069 |
| 7.75 | 0.053 | 0.065 | 0.066 | 0.066 | 0.065 | 0.063 |
| 8.25 | 0.050 | 0.074 | 0.075 | 0.074 | 0.067 | 0.057 |
| 8.75 | 0.077 | 0.095 | 0.086 | 0.078 | 0.068 | 0.053 |
| 9.25 | 0.128 | 0.098 | 0.080 | 0.076 | 0.064 | 0.049 |
| 9.75 | 0.126 | 0.084 | 0.075 | 0.069 | 0.054 | 0.042 |
| 10.25 | 0.072 | 0.080 | 0.066 | 0.052 | 0.043 | 0.034 |
| 10.75 | 0.081 | 0.064 | 0.046 | 0.036 | 0.031 | 0.027 |
| 11.25 | 0.060 | 0.038 | 0.029 | 0.026 | 0.023 | 0.021 |
| 11.75 | 0.046 | 0.019 | 0.019 | 0.019 | 0.018 | 0.016 |
| 12.25 | 0.009 | 0.011 | 0.013 | 0.014 | 0.015 | 0.013 |
| 12.75 | 0.000 | 0.007 | 0.009 | 0.010 | 0.011 | 0.011 |
| 13.25 | 0.000 | 0.005 | 0.007 | 0.008 | 0.008 | 0.009 |
| 13.75 | 0.000 | 0.004 | 0.005 | 0.006 | 0.006 | 0.007 |
| 14.25 | 0.000 | 0.003 | 0.004 | 0.005 | 0.005 | 0.006 |
| 14.75 | 0.001 | 0.002 | 0.003 | 0.004 | 0.004 | 0.005 |
| 15.25 | 0.002 | 0.002 | 0.003 | 0.003 | 0.003 | 0.004 |
| 15.75 | 0.003 | 0.002 | 0.003 | 0.003 | 0.003 | 0.004 |
| 16.25 | 0.003 | 0.003 | 0.003 | 0.003 | 0.003 | 0.004 |
| 16.75 | 0.004 | 0.004 | 0.003 | 0.003 | 0.003 | 0.003 |
| 17.25 | 0.005 | 0.003 | 0.003 | 0.003 | 0.003 | 0.003 |
| 17.75 | 0.004 | 0.002 | 0.002 | 0.002 | 0.002 | 0.003 |
| 18.25 | 0.001 | 0.001 | 0.001 | 0.002 | 0.002 | 0.002 |
| 18.75 | 0.000 | 0.001 | 0.001 | 0.001 | 0.002 | 0.002 |
| 19.25 | 0.000 | 0.001 | 0.001 | 0.001 | 0.001 | 0.002 |
| 19.75 | 0.000 | 0.001 | 0.001 | 0.001 | 0.001 | 0.002 |
| 20.25 | 0.000 | 0.001 | 0.001 | 0.001 | 0.001 | 0.001 |
| 20.75 | 0.000 | 0.000 | 0.001 | 0.001 | 0.001 | 0.001 |
| 21.25 | 0.000 | 0.000 | 0.001 | 0.001 | 0.001 | 0.001 |
| 21.75 | 0.000 | 0.000 | 0.000 | 0.001 | 0.001 | 0.001 |
| 22.25 | 0.000 | 0.000 | 0.000 | 0.001 | 0.001 | 0.001 |
| 22.75 | 0.000 | 0.000 | 0.000 | 0.000 | 0.001 | 0.001 |
| 23.25 | 0.000 | 0.000 | 0.000 | 0.000 | 0.001 | 0.001 |
| 23.75 | 0.000 | 0.000 | 0.000 | 0.000 | 0.000 | 0.001 |
| 24.25 | 0.000 | 0.000 | 0.000 | 0.000 | 0.000 | 0.001 |

The spectrum of Mo in 1/THz, smoothed by a Gaussian of σ = 0.30 THz, up to 24.8 THz and without the empty rows:

| THz | Harmonic | 300 K | 500 K | 725 K | 950 K | 1150 K |
| --- | --- | --- | --- | --- | --- | --- |
| 0.25 | 0.008 | 0.002 | 0.002 | 0.004 | 0.006 | 0.018 |
| 0.75 | 0.019 | 0.023 | 0.020 | 0.028 | 0.038 | 0.055 |
| 1.25 | 0.075 | 0.090 | 0.086 | 0.092 | 0.106 | 0.099 |
| 1.75 | 0.142 | 0.154 | 0.149 | 0.147 | 0.155 | 0.125 |
| 2.25 | 0.159 | 0.156 | 0.158 | 0.152 | 0.158 | 0.122 |
| 2.75 | 0.146 | 0.140 | 0.139 | 0.132 | 0.126 | 0.103 |
| 3.25 | 0.103 | 0.105 | 0.101 | 0.097 | 0.092 | 0.091 |
| 3.75 | 0.073 | 0.072 | 0.071 | 0.075 | 0.072 | 0.081 |
| 4.25 | 0.058 | 0.064 | 0.066 | 0.071 | 0.066 | 0.072 |
| 4.75 | 0.069 | 0.069 | 0.069 | 0.069 | 0.064 | 0.065 |
| 5.25 | 0.065 | 0.064 | 0.065 | 0.065 | 0.061 | 0.059 |
| 5.75 | 0.063 | 0.062 | 0.064 | 0.061 | 0.060 | 0.059 |
| 6.25 | 0.059 | 0.057 | 0.061 | 0.058 | 0.060 | 0.063 |
| 6.75 | 0.057 | 0.056 | 0.059 | 0.060 | 0.064 | 0.069 |
| 7.25 | 0.060 | 0.059 | 0.065 | 0.066 | 0.071 | 0.076 |
| 7.75 | 0.058 | 0.063 | 0.067 | 0.072 | 0.073 | 0.080 |
| 8.25 | 0.055 | 0.059 | 0.067 | 0.070 | 0.069 | 0.077 |
| 8.75 | 0.045 | 0.052 | 0.063 | 0.062 | 0.062 | 0.068 |
| 9.25 | 0.049 | 0.054 | 0.052 | 0.051 | 0.048 | 0.057 |
| 9.75 | 0.059 | 0.042 | 0.038 | 0.038 | 0.035 | 0.045 |
| 10.25 | 0.031 | 0.033 | 0.029 | 0.027 | 0.025 | 0.036 |
| 10.75 | 0.028 | 0.025 | 0.021 | 0.019 | 0.019 | 0.029 |
| 11.25 | 0.022 | 0.017 | 0.016 | 0.016 | 0.016 | 0.023 |
| 11.75 | 0.023 | 0.012 | 0.013 | 0.014 | 0.015 | 0.019 |
| 12.25 | 0.006 | 0.008 | 0.011 | 0.013 | 0.014 | 0.018 |
| 12.75 | 0.002 | 0.007 | 0.010 | 0.014 | 0.015 | 0.018 |
| 13.25 | 0.001 | 0.007 | 0.012 | 0.017 | 0.018 | 0.019 |
| 13.75 | 0.001 | 0.012 | 0.017 | 0.020 | 0.022 | 0.022 |
| 14.25 | 0.012 | 0.019 | 0.024 | 0.027 | 0.028 | 0.025 |
| 14.75 | 0.022 | 0.033 | 0.037 | 0.035 | 0.034 | 0.027 |
| 15.25 | 0.045 | 0.052 | 0.047 | 0.039 | 0.036 | 0.028 |
| 15.75 | 0.060 | 0.052 | 0.044 | 0.039 | 0.034 | 0.027 |
| 16.25 | 0.057 | 0.047 | 0.039 | 0.033 | 0.029 | 0.024 |
| 16.75 | 0.048 | 0.036 | 0.030 | 0.025 | 0.022 | 0.021 |
| 17.25 | 0.033 | 0.025 | 0.021 | 0.019 | 0.018 | 0.018 |
| 17.75 | 0.020 | 0.016 | 0.015 | 0.015 | 0.015 | 0.017 |
| 18.25 | 0.010 | 0.011 | 0.013 | 0.014 | 0.014 | 0.017 |
| 18.75 | 0.008 | 0.014 | 0.017 | 0.015 | 0.015 | 0.018 |
| 19.25 | 0.022 | 0.018 | 0.016 | 0.016 | 0.017 | 0.019 |
| 19.75 | 0.020 | 0.020 | 0.020 | 0.020 | 0.021 | 0.018 |
| 20.25 | 0.028 | 0.030 | 0.025 | 0.024 | 0.023 | 0.016 |
| 20.75 | 0.022 | 0.021 | 0.018 | 0.020 | 0.019 | 0.012 |
| 21.25 | 0.017 | 0.019 | 0.017 | 0.017 | 0.015 | 0.009 |
| 21.75 | 0.022 | 0.014 | 0.012 | 0.011 | 0.008 | 0.006 |
| 22.25 | 0.008 | 0.004 | 0.004 | 0.004 | 0.004 | 0.004 |
| 22.75 | 0.000 | 0.001 | 0.001 | 0.002 | 0.002 | 0.003 |
| 23.25 | 0.000 | 0.001 | 0.001 | 0.001 | 0.002 | 0.002 |
| 23.75 | 0.000 | 0.000 | 0.001 | 0.001 | 0.001 | 0.002 |
| 24.25 | 0.000 | 0.000 | 0.001 | 0.001 | 0.001 | 0.001 |
| 24.75 | 0.000 | 0.000 | 0.001 | 0.001 | 0.001 | 0.001 |

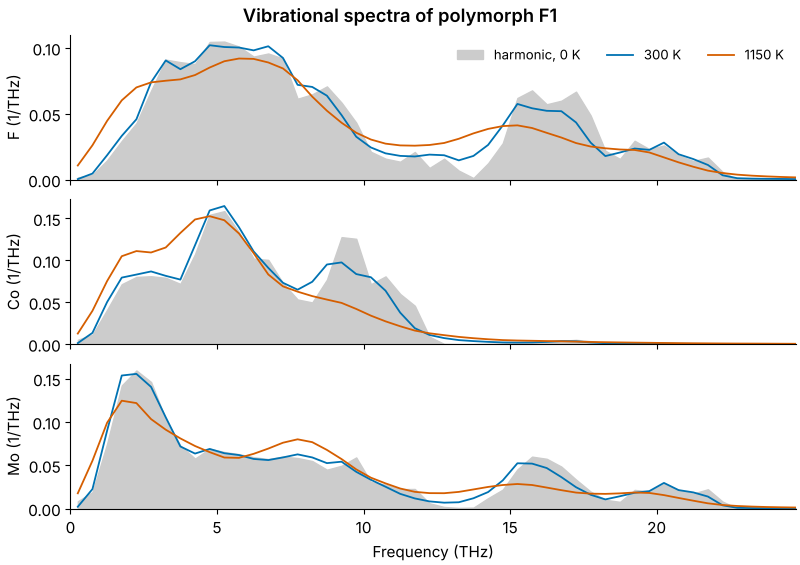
Each element's vibrational spectrum in polymorph F1, from its velocities at 300 and 1150 K, over the harmonic spectrum of the same box at 0 K (grey). Each curve has an area of 1.

Each element's mean frequency is the first moment of its spectrum before smoothing, from 0.2 THz to a quarter above the highest harmonic mode. Broad tails count in it, so it can rise while the peaks fall. The table has it in THz, with the error from the scatter between parts of the run, and its change from the harmonic one.

| Element | Harmonic | 300 K | 500 K | 725 K | 950 K | 1150 K |
| --- | --- | --- | --- | --- | --- | --- |
| F | 9.34 | 9.14 ± 0.03 (−2.2%) | 9.03 ± 0.04 (−3.3%) | 8.95 ± 0.06 (−4.2%) | 8.83 ± 0.06 (−5.4%) | 8.74 ± 0.05 (−6.4%) |
| Co | 6.49 | 6.29 ± 0.02 (−3.1%) | 6.17 ± 0.06 (−5.0%) | 6.05 ± 0.04 (−6.8%) | 5.83 ± 0.03 (−10.2%) | 5.57 ± 0.06 (−14.2%) |
| Mo | 7.89 | 7.76 ± 0.09 (−1.7%) | 7.69 ± 0.06 (−2.5%) | 7.61 ± 0.10 (−3.7%) | 7.45 ± 0.11 (−5.6%) | 7.48 ± 0.05 (−5.2%) |

In the heating the potential warned, for 45% of the configurations, that its answers are less reliable.

In the runs at fixed temperatures the potential warned, for 60% of the configurations, that its answers are less reliable.

## Core-level photoemission of Co3Mo5F26, polymorph F1

A core electron's binding energy is the cost of taking it out, and has two parts. The first is the depth of its level in the ground state, which follows the electrostatic potential at the atom. The second is the energy that the other electrons gain as they screen the hole. The second's change between crystals can outweigh the first's, so both are calculated. What the hole adds to the depth is E(hole) − E(ground) + the level in that supercell + the images' correction, or in a metal less the Fermi level in place of that correction. Softer PAW files move the zero of all levels, so a supercell's level differs from that in the crystal's own cell.

The depths come from the crystal's own cell, in r²SCAN+U at a cutoff of 500 eV, on the structure that r²SCAN+rVV10 relaxed. They are repeated in LAK, a meta-GGA of another design, for an error bar. A level includes exchange and correlation, and feels the potential over its own shell, so its shifts differ from shell to shell, and from those of the electrostatic potential at the core. The holes are made one at a time in supercells, in the same functional at 450 eV with the atoms held, and with softer PAW files for the atoms that only screen. They are made on sites that are picked to differ in depth and in neighbours, and each other site takes the screening of the one that is most like it in both.

Every energy with a hole holds a constant of that atom's PAW file, so the sums below aren't binding energies, and only their differences between crystals or sites have meaning. Each crystal's energies are counted from its own valence top, or from its Fermi level if it has no gap. A spectrometer counts from the Fermi level, whose place in a gap depends on the sample, so a measurement would shift all of one insulator's lines together, and their spacings are the safer test. Spin–orbit partners, multiplets and satellites aren't calculated.

Ordering of polymorph F1: F1-1, P-1, 34 atoms, standing for orderings with 100% of the polymorph's weight at 300 K.

Spins in F1-1 are collinear and opposed, the lowest order found in this cell; in CoMoF6 are parallel (ferromagnetic), as relaxed, which need not be the lowest order; in MoF4 are parallel (ferromagnetic), as relaxed, which need not be the lowest order. The atoms of F1-1 stay where they were relaxed with parallel spins, and ± leaves out relaxing them again. A hole's supercell may have them parallel. U − J is 2.5 eV on Co (set by HSE06's moment) and 1.3 eV on Mo (set by half of HSE06's gap), in r²SCAN and LAK alike. The orbitals' filling isn't controlled, so a shell that can be filled in several ways need not be in the lowest, or in the same one in every run.

For reference, CoMoF6 and MoF4 are relaxed in the same way and put through the same calculation. They made up the lowest mixture of competing phases at 0 K in the learned potential of the structure search. DFT may favour another mixture, so a sample that split could hold other phases, with other spectra.

### Co3Mo5F26, polymorph F1, ordering F1-1

Within 0.02 Å its space group is P-1, and its cell of 34 atoms has these vectors in Å, which fix x, y and z: a₁ = (5.0420, -0.0002, 0.0021); a₂ = (-0.2329, 7.4182, -0.0001); a₃ = (-0.5507, -3.2662, 11.6560). Each atom's number in VASP's tables for this cell (a supercell has its own), its site and its fractional coordinates are:

(This output is printed above, under “Field gradients and hyperfine fields at the nuclei of Co3Mo5F26, polymorph F1”.)

(This table is printed above, under “Field gradients and hyperfine fields at the nuclei of Co3Mo5F26, polymorph F1”.)

The ground state in r²SCAN+U, on a 5×3×2 mesh, where the highest filled level is at 2.5091 and the lowest empty one at 3.1225 eV. Its core levels, by atom, are:

```
       N       E                     dE             d eps       ncg     rms          rms(c)
DAV:  66    -0.338546382546E+03   -0.26696E-05   -0.42753E-05 10270   0.490E-02
   1 F= -.33854638E+03 E0= -.33854638E+03  d E =-.297422E-23  mag=     1.0001

the core state eigenenergies are
   1-  1s   -668.3771
   2-  1s   -667.1262
   3-  1s   -667.5649
   4-  1s   -667.8165
   5-  1s   -667.8165
   6-  1s   -667.5649
   7-  1s   -667.6259
   8-  1s   -667.2329
   9-  1s   -667.1305
  10-  1s   -667.3230
  11-  1s   -667.6600
  12-  1s   -667.1262
  13-  1s   -667.2329
  14-  1s   -668.4959
  15-  1s   -667.6600
  16-  1s   -668.4959
  17-  1s   -667.6180
  18-  1s   -667.9136
  19-  1s   -667.6259
  20-  1s   -667.7758
  21-  1s   -667.3230
  22-  1s   -667.1305
  23-  1s   -667.9136
  24-  1s   -667.6180
  25-  1s   -668.3771
  26-  1s   -667.7758
  27-  1s  -7639.2536  2s   -906.5277  2p   -778.5199
  28-  1s  -7638.9815  2s   -906.2522  2p   -778.2447
  29-  1s  -7639.2536  2s   -906.5277  2p   -778.5199
  30-  1s -19911.5886  2s  -2829.7032  2p  -2534.7260  3s   -487.9157  3p   -389.9638
       3d   -230.3719
  31-  1s -19911.7444  2s  -2829.8630  2p  -2534.8855  3s   -488.0767  3p   -390.1248
       3d   -230.5330
  32-  1s -19911.5886  2s  -2829.7032  2p  -2534.7260  3s   -487.9157  3p   -389.9638
       3d   -230.3719
  33-  1s -19912.2483  2s  -2830.3470  2p  -2535.3709  3s   -488.5578  3p   -390.6057
       3d   -231.0131
  34-  1s -19912.2483  2s  -2830.3470  2p  -2535.3709  3s   -488.5578  3p   -390.6057
       3d   -231.0131
```

The ground state in LAK+U, on a 5×3×2 mesh, where the highest filled level is at 2.3998 and the lowest empty one at 3.1852 eV. Its core levels, by atom, are:

```
       N       E                     dE             d eps       ncg     rms          rms(c)
DAV:  45    -0.343293161094E+02   -0.19611E-05   -0.36408E-05 10300   0.560E-02
   1 F= -.34329316E+02 E0= -.34329316E+02  d E =-.946703E-11  mag=     1.0000

the core state eigenenergies are
   1-  1s   -669.2616
   2-  1s   -668.0510
   3-  1s   -668.4318
   4-  1s   -668.6892
   5-  1s   -668.6892
   6-  1s   -668.4318
   7-  1s   -668.5351
   8-  1s   -668.1114
   9-  1s   -668.0094
  10-  1s   -668.2218
  11-  1s   -668.5400
  12-  1s   -668.0510
  13-  1s   -668.1114
  14-  1s   -669.3830
  15-  1s   -668.5400
  16-  1s   -669.3830
  17-  1s   -668.5338
  18-  1s   -668.8279
  19-  1s   -668.5351
  20-  1s   -668.6281
  21-  1s   -668.2218
  22-  1s   -668.0094
  23-  1s   -668.8279
  24-  1s   -668.5338
  25-  1s   -669.2616
  26-  1s   -668.6281
  27-  1s  -7649.7680  2s   -911.4507  2p   -784.0647
  28-  1s  -7649.4795  2s   -911.1632  2p   -783.7769
  29-  1s  -7649.7680  2s   -911.4507  2p   -784.0647
  30-  1s -19930.5455  2s  -2839.9922  2p  -2546.0040  3s   -492.5138  3p   -394.4351
       3d   -234.6507
  31-  1s -19930.6629  2s  -2840.1138  2p  -2546.1253  3s   -492.6384  3p   -394.5598
       3d   -234.7756
  32-  1s -19930.5455  2s  -2839.9922  2p  -2546.0040  3s   -492.5138  3p   -394.4351
       3d   -234.6507
  33-  1s -19931.1909  2s  -2840.6224  2p  -2546.6349  3s   -493.1407  3p   -395.0618
       3d   -235.2770
  34-  1s -19931.1909  2s  -2840.6224  2p  -2546.6349  3s   -493.1407  3p   -395.0618
       3d   -235.2770
```

A level's depth is the highest filled level less its own energy:

| Site | Shell | Depth in r²SCAN (eV) | Depth in LAK (eV) |
| --- | --- | --- | --- |
| F1 | 1s | 670.886 | 671.661 |
| F2 | 1s | 669.635 | 670.451 |
| F3 | 1s | 670.074 | 670.832 |
| F4 | 1s | 670.326 | 671.089 |
| F5 | 1s | 670.135 | 670.935 |
| F6 | 1s | 669.742 | 670.511 |
| F7 | 1s | 669.640 | 670.409 |
| F8 | 1s | 669.832 | 670.622 |
| F9 | 1s | 670.169 | 670.940 |
| F10 | 1s | 671.005 | 671.783 |
| F11 | 1s | 670.127 | 670.934 |
| F12 | 1s | 670.423 | 671.228 |
| F13 | 1s | 670.285 | 671.028 |
| Co1 | 2p | 781.029 | 786.465 |
| Co2 | 2p | 780.754 | 786.177 |
| Mo1 | 3d | 232.881 | 237.050 |
| Mo2 | 3d | 233.042 | 237.175 |
| Mo3 | 3d | 233.522 | 237.677 |

Its holes are made in a supercell of 68 atoms, in which a hole's images lie at least 8.8 Å away. The electron leaves the cell, whose charge a uniform background cancels.

The charge's images are screened by the electrons' permittivity, which r²SCAN gives, for independent particles and at zero frequency, as:

```
  frequency dependent      REAL DIELECTRIC FUNCTION (independent particle, no local field effects) density-density
     E(ev)        X           Y           Z          XY          YZ          ZX
  --------------------------------------------------------------------------------------------------------------
    0.000000    2.993836    2.880063    2.873622    0.024060    0.049403   -0.065003
```

With it, Ewald's sum for a point charge in this supercell gives 0.714 eV, which the images have taken off the hole's energy and is added back.

A hole in F1's 1s shell, on a 3×3×2 mesh, with a net moment of 38 μB before it. The net moment is held, since making a hole flips no spin. The hole pulls an empty level down to the valence top or below it, and the gap, which is negative if an empty level of one spin lies under a filled one of the other, goes from 0.50 to 0.03 eV. Electrons flow into that level, and the charge may spread. The settings with the hole are below, and then the last cycles without it and with it.

```
ENCUT = 450
LREAL = Auto
NBANDS = 333
ISMEAR = 0
SIGMA = 0.03
ISPIN = 2
LDAU = True
LDAUL = -1 -1 2 2
LDAUU = 0.0 0.0 2.5 1.3
METAGGA = R2SCAN
ICORELEVEL = 2
CLNT = 1
CLN = 1
CLL = 0
CLZ = 1
NELECT = 606.0
NUPDOWN = 38

       N       E                     dE             d eps       ncg     rms          rms(c)
DAV:  61    -0.675867704865E+03   -0.14137E-03   -0.36745E-04  9550   0.134E-01    0.511E-02
DAV:  62    -0.675867732193E+03   -0.27327E-04   -0.17680E-04  9130   0.206E-01
   1 F= -.67586773E+03 E0= -.67586773E+03  d E =-.159235E-18  mag=    38.0009
the core state eigenenergies are
   1-  1s   -669.1817

       N       E                     dE             d eps       ncg     rms          rms(c)
DAV:  36    -0.853410446305E+03    0.97771E-04   -0.12879E-04  8880   0.166E-01    0.540E-02
DAV:  37    -0.853410485999E+03   -0.39693E-04   -0.56019E-05  8240   0.654E-02
   1 F= -.85341049E+03 E0= -.85340440E+03  d E =-.121735E-01  mag=    38.0000
```

VASP's list of core levels for the supercell without the hole has it at -669.1817 eV. So the hole adds (-853.404) − (-675.868) + (-669.182) + 0.714 = -846.005 eV to the level's depth.

A hole in F2's 1s shell, on a 3×3×2 mesh, with a net moment of 38 μB before it. The net moment is held, since making a hole flips no spin. The hole pulls an empty level down to the valence top or below it, and the gap, which is negative if an empty level of one spin lies under a filled one of the other, goes from 0.53 to 0.03 eV. Electrons flow into that level, and the charge may spread. The settings with the hole are below, and then the last cycles without it and with it.

```
ENCUT = 450
LREAL = Auto
NBANDS = 333
ISMEAR = 0
SIGMA = 0.03
ISPIN = 2
LDAU = True
LDAUL = -1 -1 2 2
LDAUU = 0.0 0.0 2.5 1.3
METAGGA = R2SCAN
ICORELEVEL = 2
CLNT = 1
CLN = 1
CLL = 0
CLZ = 1
NELECT = 606.0
NUPDOWN = 38

       N       E                     dE             d eps       ncg     rms          rms(c)
DAV:  67    -0.675760494008E+03   -0.15522E-03   -0.18477E-04  8830   0.149E-01    0.107E-01
DAV:  68    -0.675760437851E+03    0.56156E-04   -0.44509E-05  8210   0.902E-02
   1 F= -.67576044E+03 E0= -.67576044E+03  d E =-.228484E-34  mag=    37.9998
the core state eigenenergies are
   1-  1s   -667.9681

       N       E                     dE             d eps       ncg     rms          rms(c)
DAV:  33    -0.854425660996E+03   -0.62632E-03   -0.12958E-03 14900   0.400E-01    0.150E-01
DAV:  34    -0.854425662886E+03   -0.18896E-05   -0.66020E-04 11190   0.187E-01
   1 F= -.85442566E+03 E0= -.85441952E+03  d E =-.122940E-01  mag=    38.0000
```

VASP's list of core levels for the supercell without the hole has it at -667.9681 eV. So the hole adds (-854.420) − (-675.760) + (-667.968) + 0.714 = -845.913 eV to the level's depth.

A hole in F4's 1s shell, on a 3×3×2 mesh, with a net moment of 38 μB before it. The net moment is held, since making a hole flips no spin. The hole pulls an empty level down to the valence top or below it, and the gap, which is negative if an empty level of one spin lies under a filled one of the other, goes from 0.50 to 0.04 eV. Electrons flow into that level, and the charge may spread. The settings with the hole are below, and then the last cycles without it and with it.

```
ENCUT = 450
LREAL = Auto
NBANDS = 333
ISMEAR = 0
SIGMA = 0.03
ISPIN = 2
LDAU = True
LDAUL = -1 -1 2 2
LDAUU = 0.0 0.0 2.5 1.3
METAGGA = R2SCAN
ICORELEVEL = 2
CLNT = 1
CLN = 1
CLL = 0
CLZ = 1
NELECT = 606.0
NUPDOWN = 38

       N       E                     dE             d eps       ncg     rms          rms(c)
DAV:  59    -0.675859781562E+03   -0.42682E-03   -0.14875E-03 16120   0.158E-01    0.756E-02
DAV:  60    -0.675859842261E+03   -0.60699E-04   -0.21848E-04  9480   0.106E-01
   1 F= -.67585984E+03 E0= -.67585984E+03  d E =-.295663E-19  mag=    37.9992
the core state eigenenergies are
   1-  1s   -668.6048

       N       E                     dE             d eps       ncg     rms          rms(c)
DAV:  37    -0.853262640785E+03   -0.70816E-04   -0.20216E-04  9520   0.124E-01    0.236E-02
DAV:  38    -0.853262594715E+03    0.46070E-04   -0.97621E-05  9040   0.173E-01
   1 F= -.85326259E+03 E0= -.85325863E+03  d E =-.793845E-02  mag=    38.0000
```

VASP's list of core levels for the supercell without the hole has it at -668.6048 eV. So the hole adds (-853.259) − (-675.860) + (-668.605) + 0.714 = -845.290 eV to the level's depth.

A hole in F5's 1s shell, on a 3×3×2 mesh, with a net moment of 38 μB before it. The net moment is held, since making a hole flips no spin. The hole pulls an empty level down to the valence top or below it, and the gap, which is negative if an empty level of one spin lies under a filled one of the other, goes from 0.50 to 0.07 eV. Electrons flow into that level, and the charge may spread. The settings with the hole are below, and then the last cycles without it and with it.

```
ENCUT = 450
LREAL = Auto
NBANDS = 333
ISMEAR = 0
SIGMA = 0.03
ISPIN = 2
LDAU = True
LDAUL = -1 -1 2 2
LDAUU = 0.0 0.0 2.5 1.3
METAGGA = R2SCAN
ICORELEVEL = 2
CLNT = 1
CLN = 1
CLL = 0
CLZ = 1
NELECT = 606.0
NUPDOWN = 38

       N       E                     dE             d eps       ncg     rms          rms(c)
DAV:  54    -0.675870213164E+03   -0.41167E-03   -0.11879E-03 15940   0.147E-01    0.807E-02
DAV:  55    -0.675870197190E+03    0.15974E-04   -0.10544E-04  8610   0.116E-01
   1 F= -.67587020E+03 E0= -.67587020E+03  d E =-.484135E-21  mag=    38.0008
the core state eigenenergies are
   1-  1s   -668.4600

       N       E                     dE             d eps       ncg     rms          rms(c)
DAV:  25    -0.853741394014E+03   -0.12676E-03   -0.63630E-04 13120   0.178E-01    0.228E-01
DAV:  26    -0.853741431477E+03   -0.37463E-04   -0.13006E-04  9110   0.121E-01
   1 F= -.85374143E+03 E0= -.85373982E+03  d E =-.322557E-02  mag=    38.0000
```

VASP's list of core levels for the supercell without the hole has it at -668.4600 eV. So the hole adds (-853.740) − (-675.870) + (-668.460) + 0.714 = -845.616 eV to the level's depth.

A hole in F6's 1s shell, on a 3×3×2 mesh, with a net moment of 38 μB before it. The net moment is held, since making a hole flips no spin. The hole pulls an empty level down to the valence top or below it, and the gap, which is negative if an empty level of one spin lies under a filled one of the other, goes from 0.54 to 0.05 eV. Electrons flow into that level, and the charge may spread. The settings with the hole are below, and then the last cycles without it and with it.

```
ENCUT = 450
LREAL = Auto
NBANDS = 333
ISMEAR = 0
SIGMA = 0.03
ISPIN = 2
LDAU = True
LDAUL = -1 -1 2 2
LDAUU = 0.0 0.0 2.5 1.3
METAGGA = R2SCAN
ICORELEVEL = 2
CLNT = 1
CLN = 1
CLL = 0
CLZ = 1
NELECT = 606.0
NUPDOWN = 38

       N       E                     dE             d eps       ncg     rms          rms(c)
DAV:  95    -0.675747204685E+03   -0.34756E-03   -0.11393E-03 14700   0.210E-01    0.485E-01
DAV:  96    -0.675747261207E+03   -0.56522E-04   -0.40266E-04 10240   0.139E-01
   1 F= -.67574726E+03 E0= -.67574726E+03  d E =-.267296E-37  mag=    38.0002
the core state eigenenergies are
   1-  1s   -668.0223

       N       E                     dE             d eps       ncg     rms          rms(c)
DAV:  53    -0.853753699048E+03   -0.18936E-03   -0.87744E-04 13440   0.129E-01    0.988E-02
DAV:  54    -0.853753677494E+03    0.21554E-04   -0.12032E-04  8800   0.906E-02
   1 F= -.85375368E+03 E0= -.85375085E+03  d E =-.565491E-02  mag=    38.0000
```

VASP's list of core levels for the supercell without the hole has it at -668.0223 eV. So the hole adds (-853.751) − (-675.747) + (-668.022) + 0.714 = -845.312 eV to the level's depth.

A hole in F10's 1s shell, on a 3×3×2 mesh, with a net moment of 38 μB before it. The net moment is held, since making a hole flips no spin. The hole pulls an empty level down to the valence top or below it, and the gap, which is negative if an empty level of one spin lies under a filled one of the other, goes from 0.53 to 0.02 eV. Electrons flow into that level, and the charge may spread. The settings with the hole are below, and then the last cycles without it and with it.

```
ENCUT = 450
LREAL = Auto
NBANDS = 333
ISMEAR = 0
SIGMA = 0.03
ISPIN = 2
LDAU = True
LDAUL = -1 -1 2 2
LDAUU = 0.0 0.0 2.5 1.3
METAGGA = R2SCAN
ICORELEVEL = 2
CLNT = 1
CLN = 1
CLL = 0
CLZ = 1
NELECT = 606.0
NUPDOWN = 38

       N       E                     dE             d eps       ncg     rms          rms(c)
DAV:  56    -0.675755019016E+03   -0.26734E-03   -0.17526E-04  8930   0.173E-01    0.730E-02
DAV:  57    -0.675755050640E+03   -0.31624E-04   -0.13554E-04  9130   0.123E-01
   1 F= -.67575505E+03 E0= -.67575505E+03  d E =-.656041E-27  mag=    37.9998
the core state eigenenergies are
   1-  1s   -669.3351

       N       E                     dE             d eps       ncg     rms          rms(c)
DAV:  38    -0.852839114136E+03   -0.36642E-03   -0.82289E-04 13170   0.139E-01    0.718E-02
DAV:  39    -0.852839056376E+03    0.57761E-04   -0.15748E-04  9390   0.124E-01
   1 F= -.85283906E+03 E0= -.85283492E+03  d E =-.827664E-02  mag=    38.0000
```

VASP's list of core levels for the supercell without the hole has it at -669.3351 eV. So the hole adds (-852.835) − (-675.755) + (-669.335) + 0.714 = -845.701 eV to the level's depth.

A hole in F12's 1s shell, on a 3×3×2 mesh, with a net moment of 38 μB before it. The net moment is held, since making a hole flips no spin. The hole pulls an empty level down to the valence top or below it, and the gap, which is negative if an empty level of one spin lies under a filled one of the other, goes from 0.51 to 0.01 eV. Electrons flow into that level, and the charge may spread. The settings with the hole are below, and then the last cycles without it and with it.

```
ENCUT = 450
LREAL = Auto
NBANDS = 333
ISMEAR = 0
SIGMA = 0.03
ISPIN = 2
LDAU = True
LDAUL = -1 -1 2 2
LDAUU = 0.0 0.0 2.5 1.3
METAGGA = R2SCAN
ICORELEVEL = 2
CLNT = 1
CLN = 1
CLL = 0
CLZ = 1
NELECT = 606.0
NUPDOWN = 38

       N       E                     dE             d eps       ncg     rms          rms(c)
DAV:  56    -0.675896144825E+03   -0.78691E-03   -0.14226E-03 14370   0.166E-01    0.808E-02
DAV:  57    -0.675896168584E+03   -0.23759E-04   -0.23327E-04  9600   0.210E-01
   1 F= -.67589617E+03 E0= -.67589617E+03  d E =-.724978E-19  mag=    37.9921
the core state eigenenergies are
   1-  1s   -668.7450

       N       E                     dE             d eps       ncg     rms          rms(c)
DAV:  35    -0.854334877581E+03   -0.38890E-03   -0.10632E-03 14000   0.152E-01    0.324E-02
DAV:  36    -0.854334923255E+03   -0.45674E-04   -0.17706E-04  9070   0.110E-01
   1 F= -.85433492E+03 E0= -.85432809E+03  d E =-.136670E-01  mag=    38.0000
```

VASP's list of core levels for the supercell without the hole has it at -668.7450 eV. So the hole adds (-854.328) − (-675.896) + (-668.745) + 0.714 = -846.463 eV to the level's depth.

A hole in Co1's 2p shell, on a 3×3×2 mesh, with a net moment of 38 μB before it. The atom's own moment goes from 2.64 to 1.77 μB. The net moment is held, since making a hole flips no spin. The hole pulls an empty level down to the valence top or below it, and the gap, which is negative if an empty level of one spin lies under a filled one of the other, goes from 0.51 to 0.75 eV. Electrons flow into that level, and the charge may spread. The settings with the hole are below, and then the last cycles without it and with it.

```
ENCUT = 450
LREAL = Auto
NBANDS = 333
ISMEAR = 0
SIGMA = 0.1
ISPIN = 2
LDAU = True
LDAUL = -1 2 2 2
LDAUU = 0.0 2.5 2.5 1.3
METAGGA = R2SCAN
ICORELEVEL = 2
CLNT = 2
CLN = 2
CLL = 1
CLZ = 1
NELECT = 606.0
NUPDOWN = 38

       N       E                     dE             d eps       ncg     rms          rms(c)
DAV:  61    -0.675891748706E+03   -0.32890E-03   -0.72756E-04 13010   0.206E-01    0.808E-02
DAV:  62    -0.675891770988E+03   -0.22281E-04   -0.29919E-04 10220   0.136E-01
   1 F= -.67589177E+03 E0= -.67589175E+03  d E =-.382900E-04  mag=    37.9994
the core state eigenenergies are
  53-  1s  -7639.7284  2s   -907.0501  2p   -779.0355

       N       E                     dE             d eps       ncg     rms          rms(c)
DAV:  31    -0.118111741736E+04   -0.14853E-03   -0.26592E-04  9910   0.171E-01    0.980E-02
DAV:  32    -0.118111739027E+04    0.27091E-04   -0.76099E-05  9080   0.870E-02
   1 F= -.11811174E+04 E0= -.11810707E+04  d E =-.932847E-01  mag=    38.0000
```

VASP's list of core levels for the supercell without the hole has it at -779.0355 eV. So the hole adds (-1181.071) − (-675.892) + (-779.035) + 0.714 = -1283.501 eV to the level's depth.

A hole in Co2's 2p shell, on a 3×3×2 mesh, with a net moment of 38 μB before it. The atom's own moment goes from 2.64 to 1.78 μB. The net moment is held, since making a hole flips no spin. The hole pulls an empty level down to the valence top or below it, and the gap, which is negative if an empty level of one spin lies under a filled one of the other, goes from 0.51 to 0.65 eV. Electrons flow into that level, and the charge may spread. The settings with the hole are below, and then the last cycles without it and with it.

```
ENCUT = 450
LREAL = Auto
NBANDS = 333
ISMEAR = 0
SIGMA = 0.1
ISPIN = 2
LDAU = True
LDAUL = -1 2 2 2
LDAUU = 0.0 2.5 2.5 1.3
METAGGA = R2SCAN
ICORELEVEL = 2
CLNT = 2
CLN = 2
CLL = 1
CLZ = 1
NELECT = 606.0
NUPDOWN = 38

       N       E                     dE             d eps       ncg     rms          rms(c)
DAV:  75    -0.675892466764E+03   -0.11691E-03   -0.49101E-04  9940   0.147E-01    0.463E-02
DAV:  76    -0.675892442320E+03    0.24443E-04   -0.14431E-04  8830   0.116E-01
   1 F= -.67589244E+03 E0= -.67589242E+03  d E =-.379920E-04  mag=    37.9987
the core state eigenenergies are
  53-  1s  -7639.4550  2s   -906.7723  2p   -778.7581

       N       E                     dE             d eps       ncg     rms          rms(c)
DAV:  48    -0.118106876813E+04    0.39640E-04   -0.69603E-04 13730   0.214E-01    0.215E-01
DAV:  49    -0.118106874077E+04    0.27359E-04   -0.25097E-04 10780   0.163E-01
   1 F= -.11810687E+04 E0= -.11810223E+04  d E =-.928161E-01  mag=    38.0000
```

VASP's list of core levels for the supercell without the hole has it at -778.7581 eV. So the hole adds (-1181.022) − (-675.892) + (-778.758) + 0.714 = -1283.174 eV to the level's depth.

A hole in Mo1's 3d shell, on a 3×3×2 mesh, with a net moment of 38 μB before it. The atom's own moment goes from 1.00 to 1.64 μB. The net moment is held, since making a hole flips no spin. The hole pulls an empty level down to the valence top or below it, and the gap, which is negative if an empty level of one spin lies under a filled one of the other, goes from 0.51 to 0.80 eV. Electrons flow into that level, and the charge may spread. The settings with the hole are below, and then the last cycles without it and with it.

```
ENCUT = 450
LREAL = Auto
NBANDS = 333
ISMEAR = 0
SIGMA = 0.1
ISPIN = 2
LDAU = True
LDAUL = -1 2 2 2
LDAUU = 0.0 2.5 1.3 1.3
METAGGA = R2SCAN
ICORELEVEL = 2
CLNT = 3
CLN = 3
CLL = 2
CLZ = 1
NELECT = 606.0
NUPDOWN = 38

       N       E                     dE             d eps       ncg     rms          rms(c)
DAV:  62    -0.675892164042E+03   -0.19471E-03   -0.95556E-04 14600   0.160E-01    0.903E-02
DAV:  63    -0.675892114282E+03    0.49759E-04   -0.89693E-05  8320   0.106E-01
   1 F= -.67589211E+03 E0= -.67589210E+03  d E =-.375957E-04  mag=    37.9989
the core state eigenenergies are
  59-  1s -19912.1062  2s  -2830.2266  2p  -2535.2482  3s   -488.4560  3p   -390.5041
       3d   -230.9112

       N       E                     dE             d eps       ncg     rms          rms(c)
DAV:  36    -0.910538620776E+03    0.24740E-03   -0.87117E-05  8780   0.147E-01    0.646E-02
DAV:  37    -0.910538678367E+03   -0.57592E-04   -0.41382E-05  8310   0.512E-02
   1 F= -.91053868E+03 E0= -.91049476E+03  d E =-.878321E-01  mag=    38.0000
```

VASP's list of core levels for the supercell without the hole has it at -230.9112 eV. So the hole adds (-910.495) − (-675.892) + (-230.911) + 0.714 = -464.800 eV to the level's depth.

A hole in Mo2's 3d shell, on a 3×3×2 mesh, with a net moment of 38 μB before it. The atom's own moment goes from 1.01 to 1.65 μB. The net moment is held, since making a hole flips no spin. The hole pulls an empty level down to the valence top or below it, and the gap, which is negative if an empty level of one spin lies under a filled one of the other, goes from 0.55 to 0.76 eV. Electrons flow into that level, and the charge may spread. The settings with the hole are below, and then the last cycles without it and with it.

```
ENCUT = 450
LREAL = Auto
NBANDS = 333
ISMEAR = 0
SIGMA = 0.1
ISPIN = 2
LDAU = True
LDAUL = -1 2 2 2
LDAUU = 0.0 2.5 1.3 1.3
METAGGA = R2SCAN
ICORELEVEL = 2
CLNT = 3
CLN = 3
CLL = 2
CLZ = 1
NELECT = 606.0
NUPDOWN = 38

       N       E                     dE             d eps       ncg     rms          rms(c)
DAV:  58    -0.675679083793E+03    0.27591E-03   -0.32372E-05  8080   0.113E-01    0.111E-01
DAV:  59    -0.675679142967E+03   -0.59175E-04   -0.23066E-05  7870   0.484E-02
   1 F= -.67567914E+03 E0= -.67567914E+03  d E =-.151672E-04  mag=    38.0002
the core state eigenenergies are
  59-  1s -19912.1847  2s  -2830.3090  2p  -2535.3303  3s   -488.5399  3p   -390.5880
       3d   -230.9952

       N       E                     dE             d eps       ncg     rms          rms(c)
DAV:  41    -0.910471995097E+03   -0.85651E-04   -0.38516E-04 10940   0.121E-01    0.491E-02
DAV:  42    -0.910472022220E+03   -0.27123E-04   -0.98980E-05  8490   0.851E-02
   1 F= -.91047202E+03 E0= -.91042605E+03  d E =-.919443E-01  mag=    38.0000
```

VASP's list of core levels for the supercell without the hole has it at -230.9952 eV. So the hole adds (-910.426) − (-675.679) + (-230.995) + 0.714 = -465.028 eV to the level's depth.

A hole in Mo3's 3d shell, on a 3×3×2 mesh, with a net moment of 38 μB before it. The atom's own moment goes from 1.00 to 1.62 μB. The net moment is held, since making a hole flips no spin. The hole pulls an empty level down to the valence top or below it, and the gap, which is negative if an empty level of one spin lies under a filled one of the other, goes from 0.51 to 0.84 eV. Electrons flow into that level, and the charge may spread. The settings with the hole are below, and then the last cycles without it and with it.

```
ENCUT = 450
LREAL = Auto
NBANDS = 333
ISMEAR = 0
SIGMA = 0.1
ISPIN = 2
LDAU = True
LDAUL = -1 2 2 2
LDAUU = 0.0 2.5 1.3 1.3
METAGGA = R2SCAN
ICORELEVEL = 2
CLNT = 3
CLN = 3
CLL = 2
CLZ = 1
NELECT = 606.0
NUPDOWN = 38

       N       E                     dE             d eps       ncg     rms          rms(c)
DAV:  55    -0.675889773321E+03   -0.54890E-03   -0.12863E-03 13960   0.285E-01    0.135E-01
DAV:  56    -0.675889824418E+03   -0.51097E-04   -0.34917E-04  9520   0.128E-01
   1 F= -.67588982E+03 E0= -.67588981E+03  d E =-.348884E-04  mag=    38.0022
the core state eigenenergies are
  59-  1s -19912.7694  2s  -2830.8747  2p  -2535.8972  3s   -489.1034  3p   -391.1514
       3d   -231.5577

       N       E                     dE             d eps       ncg     rms          rms(c)
DAV:  37    -0.910441583754E+03    0.13347E-03   -0.79021E-05  8800   0.118E-01    0.490E-02
DAV:  38    -0.910441595506E+03   -0.11752E-04   -0.37931E-05  8300   0.645E-02
   1 F= -.91044160E+03 E0= -.91039634E+03  d E =-.905107E-01  mag=    38.0000
```

VASP's list of core levels for the supercell without the hole has it at -231.5577 eV. So the hole adds (-910.396) − (-675.890) + (-231.558) + 0.714 = -465.350 eV to the level's depth.

| Site | Depth (eV) | Hole taken from | What it adds (eV) | Sum (eV) |
| --- | --- | --- | --- | --- |
| F1 | 670.886 | F1 | -846.005 | -175.118 |
| F2 | 669.635 | F2 | -845.913 | -176.278 |
| F3 | 670.074 | F5 | -845.616 | -175.542 |
| F4 | 670.326 | F4 | -845.290 | -174.964 |
| F5 | 670.135 | F5 | -845.616 | -175.481 |
| F6 | 669.742 | F6 | -845.312 | -175.570 |
| F7 | 669.640 | F6 | -845.312 | -175.672 |
| F8 | 669.832 | F6 | -845.312 | -175.480 |
| F9 | 670.169 | F5 | -845.616 | -175.447 |
| F10 | 671.005 | F10 | -845.701 | -174.696 |
| F11 | 670.127 | F5 | -845.616 | -175.489 |
| F12 | 670.423 | F12 | -846.463 | -176.040 |
| F13 | 670.285 | F5 | -845.616 | -175.331 |
| Co1 | 781.029 | Co1 | -1283.501 | -502.472 |
| Co2 | 780.754 | Co2 | -1283.174 | -502.420 |
| Mo1 | 232.881 | Mo1 | -464.800 | -231.919 |
| Mo2 | 233.042 | Mo2 | -465.028 | -231.986 |
| Mo3 | 233.522 | Mo3 | -465.350 | -231.828 |

### CoMoF6, a competing phase

Within 0.02 Å its space group is P-1, and its cell of 8 atoms has these vectors in Å, which fix x, y and z: a₁ = (4.9759, -0.0019, -0.0035); a₂ = (2.4485, 4.2898, 0.0197); a₃ = (2.4832, 1.4141, 4.7113). Each atom's number in VASP's tables for this cell (a supercell has its own), its site and its fractional coordinates are:

```
  1 F1    0.38773 0.25868 0.75610
  2 F2    0.75405 0.60140 0.75898
  3 F3    0.89617 0.09864 0.25367
  4 F2    0.24595 0.39860 0.24102
  5 F1    0.61227 0.74132 0.24390
  6 F3    0.10383 0.90136 0.74633
  7 Co1   0.50000 0.00000 0.50000
  8 Mo1   0.00000 0.50000 0.00000
```

(This table is printed above, under “Field gradients and hyperfine fields at the nuclei of Co3Mo5F26, polymorph F1”.)

The ground state in r²SCAN+U, on a 6×6×5 mesh, where the highest filled level is at 2.4921 and the lowest empty one at 3.5313 eV. Its core levels, by atom, are:

```
       N       E                     dE             d eps       ncg     rms          rms(c)
DAV:  90    -0.783956335911E+02    0.12077E-05   -0.24929E-06  9124   0.265E-02
   1 F= -.78395634E+02 E0= -.78395634E+02  d E =-.531767E-39  mag=     5.0000

the core state eigenenergies are
   1-  1s   -667.7633
   2-  1s   -667.6223
   3-  1s   -667.1561
   4-  1s   -667.6223
   5-  1s   -667.7633
   6-  1s   -667.1561
   7-  1s  -7639.1280  2s   -906.3991  2p   -778.3924
   8-  1s -19911.7115  2s  -2829.8294  2p  -2534.8519  3s   -488.0444  3p   -390.0925
       3d   -230.5006
```

The ground state in LAK+U, on a 6×6×5 mesh, where the highest filled level is at 2.3566 and the lowest empty one at 3.5956 eV. Its core levels, by atom, are:

```
       N       E                     dE             d eps       ncg     rms          rms(c)
DAV:   5    -0.898791205698E+01    0.98785E-07   -0.92243E-08 10762   0.993E-03
   1 F= -.89879121E+01 E0= -.89879121E+01  d E =-.103089E-45  mag=     5.0000

the core state eigenenergies are
   1-  1s   -668.5736
   2-  1s   -668.6116
   3-  1s   -667.9666
   4-  1s   -668.6116
   5-  1s   -668.5736
   6-  1s   -667.9666
   7-  1s  -7649.5783  2s   -911.2685  2p   -783.8812
   8-  1s -19930.6551  2s  -2840.1057  2p  -2546.1172  3s   -492.6307  3p   -394.5521
       3d   -234.7678
```

A level's depth is the highest filled level less its own energy:

| Site | Shell | Depth in r²SCAN (eV) | Depth in LAK (eV) |
| --- | --- | --- | --- |
| F1 | 1s | 670.255 | 670.930 |
| F2 | 1s | 670.114 | 670.968 |
| F3 | 1s | 669.648 | 670.323 |
| Co1 | 2p | 780.885 | 786.238 |
| Mo1 | 3d | 232.993 | 237.124 |

Its holes are made in a supercell of 48 atoms, in which a hole's images lie at least 8.9 Å away. The electron leaves the cell, whose charge a uniform background cancels.

The charge's images are screened by the electrons' permittivity, which r²SCAN gives, for independent particles and at zero frequency, as:

```
  frequency dependent      REAL DIELECTRIC FUNCTION (independent particle, no local field effects) density-density
     E(ev)        X           Y           Z          XY          YZ          ZX
  --------------------------------------------------------------------------------------------------------------
    0.000000    2.775534    2.763642    2.860296   -0.076645    0.115306    0.038844
```

With it, Ewald's sum for a point charge in this supercell gives 0.876 eV, which the images have taken off the hole's energy and is added back.

A hole in F1's 1s shell, on a 3×3×3 mesh, with a net moment of 30 μB before it. The net moment is held, since making a hole flips no spin. The settings with the hole are below, and then the last cycles without it and with it.

```
ENCUT = 450
LREAL = Auto
NBANDS = 242
ISMEAR = 0
SIGMA = 0.03
ISPIN = 2
LDAU = True
LDAUL = -1 -1 2 2
LDAUU = 0.0 0.0 2.5 1.3
METAGGA = R2SCAN
ICORELEVEL = 2
CLNT = 1
CLN = 1
CLL = 0
CLZ = 1
NELECT = 438.0
NUPDOWN = 30

       N       E                     dE             d eps       ncg     rms          rms(c)
DAV:  62    -0.470553229605E+03   -0.62370E-03   -0.57677E-04 11466   0.430E-01    0.878E-02
DAV:  63    -0.470553208795E+03    0.20810E-04   -0.14587E-04  9594   0.146E-01
   1 F= -.47055321E+03 E0= -.47055321E+03  d E =-.160774E-11  mag=    29.9997
the core state eigenenergies are
   1-  1s   -668.5538

       N       E                     dE             d eps       ncg     rms          rms(c)
DAV:  17    -0.648520024636E+03   -0.55574E-03   -0.48235E-04 14499   0.237E-01    0.109E-01
DAV:  18    -0.648520050040E+03   -0.25404E-04   -0.28656E-04 12789   0.126E-01
   1 F= -.64852005E+03 E0= -.64851999E+03  d E =-.126180E-03  mag=    30.0000
```

VASP's list of core levels for the supercell without the hole has it at -668.5538 eV. So the hole adds (-648.520) − (-470.553) + (-668.554) + 0.876 = -845.645 eV to the level's depth.

A hole in F2's 1s shell, on a 3×3×3 mesh, with a net moment of 30 μB before it. The net moment is held, since making a hole flips no spin. The settings with the hole are below, and then the last cycles without it and with it.

```
ENCUT = 450
LREAL = Auto
NBANDS = 242
ISMEAR = 0
SIGMA = 0.03
ISPIN = 2
LDAU = True
LDAUL = -1 -1 2 2
LDAUU = 0.0 0.0 2.5 1.3
METAGGA = R2SCAN
ICORELEVEL = 2
CLNT = 1
CLN = 1
CLL = 0
CLZ = 1
NELECT = 438.0
NUPDOWN = 30

       N       E                     dE             d eps       ncg     rms          rms(c)
DAV:  77    -0.470615388101E+03    0.16446E-03   -0.11605E-04  9024   0.205E-01    0.168E-01
DAV:  78    -0.470615398011E+03   -0.99096E-05   -0.89789E-05  8144   0.109E-01
   1 F= -.47061540E+03 E0= -.47061540E+03  d E =-.240374E-15  mag=    30.0006
the core state eigenenergies are
   1-  1s   -668.5392

       N       E                     dE             d eps       ncg     rms          rms(c)
DAV:  39    -0.648631284103E+03    0.23538E-03   -0.22886E-04 10088   0.222E-01    0.129E-01
DAV:  40    -0.648631276330E+03    0.77729E-05   -0.88553E-05  8848   0.124E-01
   1 F= -.64863128E+03 E0= -.64863124E+03  d E =-.695976E-04  mag=    30.0000
```

VASP's list of core levels for the supercell without the hole has it at -668.5392 eV. So the hole adds (-648.631) − (-470.615) + (-668.539) + 0.876 = -845.680 eV to the level's depth.

A hole in F3's 1s shell, on a 3×3×3 mesh, with a net moment of 30 μB before it. The net moment is held, since making a hole flips no spin. The settings with the hole are below, and then the last cycles without it and with it.

```
ENCUT = 450
LREAL = Auto
NBANDS = 242
ISMEAR = 0
SIGMA = 0.03
ISPIN = 2
LDAU = True
LDAUL = -1 -1 2 2
LDAUU = 0.0 0.0 2.5 1.3
METAGGA = R2SCAN
ICORELEVEL = 2
CLNT = 1
CLN = 1
CLL = 0
CLZ = 1
NELECT = 438.0
NUPDOWN = 30

       N       E                     dE             d eps       ncg     rms          rms(c)
DAV:  78    -0.470589571047E+03   -0.33391E-03   -0.80820E-04 13752   0.228E-01    0.974E-02
DAV:  79    -0.470589566108E+03    0.49393E-05   -0.16598E-04 10377   0.117E-01
   1 F= -.47058957E+03 E0= -.47058957E+03  d E =-.711757E-12  mag=    29.9997
the core state eigenenergies are
   1-  1s   -667.9270

       N       E                     dE             d eps       ncg     rms          rms(c)
DAV:  33    -0.648734389223E+03   -0.57854E-04   -0.24702E-04 11088   0.123E-01    0.135E-01
DAV:  34    -0.648734345898E+03    0.43325E-04   -0.82525E-05  9369   0.157E-01
   1 F= -.64873435E+03 E0= -.64873435E+03  d E =-.188835E-06  mag=    30.0000
```

VASP's list of core levels for the supercell without the hole has it at -667.9270 eV. So the hole adds (-648.734) − (-470.590) + (-667.927) + 0.876 = -845.196 eV to the level's depth.

A hole in Co1's 2p shell, on a 3×3×3 mesh, with a net moment of 30 μB before it. The atom's own moment goes from 2.65 to 1.77 μB. The net moment is held, since making a hole flips no spin. The hole pulls an empty level down to the valence top or below it, and the gap, which is negative if an empty level of one spin lies under a filled one of the other, goes from 1.07 to 1.16 eV. Electrons flow into that level, and the charge may spread. The settings with the hole are below, and then the last cycles without it and with it.

```
ENCUT = 450
LREAL = Auto
NBANDS = 242
ISMEAR = 0
SIGMA = 0.1
ISPIN = 2
LDAU = True
LDAUL = -1 2 2 2
LDAUU = 0.0 2.5 2.5 1.3
METAGGA = R2SCAN
ICORELEVEL = 2
CLNT = 2
CLN = 2
CLL = 1
CLZ = 1
NELECT = 438.0
NUPDOWN = 30

       N       E                     dE             d eps       ncg     rms          rms(c)
DAV:  87    -0.470347533720E+03    0.35759E-02   -0.84669E-04 14616   0.394E-01    0.508E-01
DAV:  88    -0.470347527145E+03    0.65748E-05   -0.41441E-04 12195   0.317E-01
   1 F= -.47034753E+03 E0= -.47034753E+03  d E =-.411884E-14  mag=    30.0014
the core state eigenenergies are
  37-  1s  -7639.5499  2s   -906.8730  2p   -778.8581

       N       E                     dE             d eps       ncg     rms          rms(c)
DAV:   4    -0.975969821517E+03   -0.10929E-03   -0.16207E-04  9747   0.120E-01    0.616E-02
DAV:   5    -0.975969834583E+03   -0.13066E-04   -0.72597E-05  8343   0.169E-01
   1 F= -.97596983E+03 E0= -.97592400E+03  d E =-.916731E-01  mag=    30.0000
```

VASP's list of core levels for the supercell without the hole has it at -778.8581 eV. So the hole adds (-975.924) − (-470.348) + (-778.858) + 0.876 = -1283.559 eV to the level's depth.

A hole in Mo1's 3d shell, on a 3×3×3 mesh, with a net moment of 30 μB before it. The atom's own moment goes from 1.11 to 1.80 μB. The net moment is held, since making a hole flips no spin. The hole pulls an empty level down to the valence top or below it, and the gap, which is negative if an empty level of one spin lies under a filled one of the other, goes from 1.06 to 0.00 eV. Electrons flow into that level, and the charge may spread. The settings with the hole are below, and then the last cycles without it and with it.

```
ENCUT = 450
LREAL = Auto
NBANDS = 242
ISMEAR = 0
SIGMA = 0.1
ISPIN = 2
LDAU = True
LDAUL = -1 2 2 2
LDAUU = 0.0 2.5 1.3 1.3
METAGGA = R2SCAN
ICORELEVEL = 2
CLNT = 3
CLN = 3
CLL = 2
CLZ = 1
NELECT = 438.0
NUPDOWN = 30

       N       E                     dE             d eps       ncg     rms          rms(c)
DAV:  56    -0.470601321586E+03   -0.41303E-03   -0.26410E-04 10701   0.355E-01    0.787E-02
DAV:  57    -0.470601299599E+03    0.21987E-04   -0.40877E-04 11304   0.546E-01
   1 F= -.47060130E+03 E0= -.47060130E+03  d E =-.662000E-13  mag=    29.9994
the core state eigenenergies are
  43-  1s -19912.2758  2s  -2830.3994  2p  -2535.4209  3s   -488.6282  3p   -390.6764
       3d   -231.0837

       N       E                     dE             d eps       ncg     rms          rms(c)
DAV:  26    -0.705289006719E+03   -0.68956E-04   -0.32783E-04 12843   0.128E-01    0.803E-02
DAV:  27    -0.705289016628E+03   -0.99092E-05   -0.52821E-05  9099   0.122E-01
   1 F= -.70528902E+03 E0= -.70524602E+03  d E =-.860032E-01  mag=    30.0000
```

VASP's list of core levels for the supercell without the hole has it at -231.0837 eV. So the hole adds (-705.246) − (-470.601) + (-231.084) + 0.876 = -464.853 eV to the level's depth.

| Site | Depth (eV) | Hole taken from | What it adds (eV) | Sum (eV) |
| --- | --- | --- | --- | --- |
| F1 | 670.255 | F1 | -845.645 | -175.390 |
| F2 | 670.114 | F2 | -845.680 | -175.565 |
| F3 | 669.648 | F3 | -845.196 | -175.548 |
| Co1 | 780.885 | Co1 | -1283.559 | -502.675 |
| Mo1 | 232.993 | Mo1 | -464.853 | -231.860 |

### MoF4, a competing phase

Within 0.02 Å its space group is C2/c, and its cell of 40 atoms has these vectors in Å, which fix x, y and z: a₁ = (-1.6385, 0.0000, 7.4228); a₂ = (7.2301, -4.8577, 0.0273); a₃ = (7.2301, 4.8577, 0.0273). Each atom's number in VASP's tables for this cell (a supercell has its own), its site and its fractional coordinates are:

(This output is printed above, under “Field gradients and hyperfine fields at the nuclei of Co3Mo5F26, polymorph F1”.)

(This table is printed above, under “Field gradients and hyperfine fields at the nuclei of Co3Mo5F26, polymorph F1”.)

The ground state in r²SCAN+U, on a 3×3×3 mesh, where the highest filled level is at 2.5963 and the lowest empty one at 3.6919 eV. Its core levels, by atom, are:

```
       N       E                     dE             d eps       ncg     rms          rms(c)
DAV:  18    -0.413157440254E+03    0.76825E-05   -0.76707E-05  7550   0.237E-02
   1 F= -.41315744E+03 E0= -.41315744E+03  d E =-.239717E-36  mag=    16.0000

the core state eigenenergies are
   1-  1s   -668.3367
   2-  1s   -668.0615
   3-  1s   -668.0615
   4-  1s   -667.8916
   5-  1s   -667.8916
   6-  1s   -667.4475
   7-  1s   -667.4887
   8-  1s   -667.8916
   9-  1s   -667.4887
  10-  1s   -668.3367
  11-  1s   -667.4569
  12-  1s   -668.1044
  13-  1s   -667.4246
  14-  1s   -667.4246
  15-  1s   -667.4569
  16-  1s   -667.8038
  17-  1s   -668.1044
  18-  1s   -667.4475
  19-  1s   -668.3367
  20-  1s   -668.0615
  21-  1s   -668.0615
  22-  1s   -667.4246
  23-  1s   -667.4475
  24-  1s   -667.4569
  25-  1s   -667.4475
  26-  1s   -667.8038
  27-  1s   -667.8916
  28-  1s   -668.3367
  29-  1s   -667.4246
  30-  1s   -667.4887
  31-  1s   -667.4569
  32-  1s   -667.4887
  33-  1s -19911.8221  2s  -2829.9254  2p  -2534.9486  3s   -488.1437  3p   -390.1917
       3d   -230.5986
  34-  1s -19911.7819  2s  -2829.8788  2p  -2534.9025  3s   -488.0959  3p   -390.1438
       3d   -230.5505
  35-  1s -19911.7819  2s  -2829.8788  2p  -2534.9025  3s   -488.0959  3p   -390.1438
       3d   -230.5505
  36-  1s -19911.7819  2s  -2829.8788  2p  -2534.9025  3s   -488.0959  3p   -390.1438
       3d   -230.5505
  37-  1s -19911.7819  2s  -2829.8788  2p  -2534.9025  3s   -488.0959  3p   -390.1438
       3d   -230.5505
  38-  1s -19911.8221  2s  -2829.9254  2p  -2534.9486  3s   -488.1437  3p   -390.1917
       3d   -230.5986
  39-  1s -19911.8221  2s  -2829.9254  2p  -2534.9486  3s   -488.1437  3p   -390.1917
       3d   -230.5986
  40-  1s -19911.8221  2s  -2829.9254  2p  -2534.9486  3s   -488.1437  3p   -390.1917
       3d   -230.5986
```

The ground state in LAK+U, on a 3×3×3 mesh, where the highest filled level is at 2.4585 and the lowest empty one at 3.7609 eV. Its core levels, by atom, are:

```
       N       E                     dE             d eps       ncg     rms          rms(c)
DAV:  21    -0.307915155309E+02   -0.14117E-05   -0.14983E-05  6190   0.205E-02
   1 F= -.30791516E+02 E0= -.30791516E+02  d E =-.872406E-35  mag=    16.0000

the core state eigenenergies are
   1-  1s   -669.2191
   2-  1s   -668.9449
   3-  1s   -668.9449
   4-  1s   -668.7601
   5-  1s   -668.7601
   6-  1s   -668.3767
   7-  1s   -668.4090
   8-  1s   -668.7601
   9-  1s   -668.4090
  10-  1s   -669.2191
  11-  1s   -668.3860
  12-  1s   -668.9701
  13-  1s   -668.3452
  14-  1s   -668.3452
  15-  1s   -668.3860
  16-  1s   -668.6706
  17-  1s   -668.9701
  18-  1s   -668.3767
  19-  1s   -669.2191
  20-  1s   -668.9449
  21-  1s   -668.9449
  22-  1s   -668.3452
  23-  1s   -668.3767
  24-  1s   -668.3860
  25-  1s   -668.3767
  26-  1s   -668.6706
  27-  1s   -668.7601
  28-  1s   -669.2191
  29-  1s   -668.3452
  30-  1s   -668.4090
  31-  1s   -668.3860
  32-  1s   -668.4090
  33-  1s -19930.7622  2s  -2840.1986  2p  -2546.2104  3s   -492.7252  3p   -394.6463
       3d   -234.8611
  34-  1s -19930.7332  2s  -2840.1638  2p  -2546.1760  3s   -492.6880  3p   -394.6091
       3d   -234.8237
  35-  1s -19930.7332  2s  -2840.1638  2p  -2546.1760  3s   -492.6880  3p   -394.6091
       3d   -234.8237
  36-  1s -19930.7332  2s  -2840.1638  2p  -2546.1760  3s   -492.6880  3p   -394.6091
       3d   -234.8237
  37-  1s -19930.7332  2s  -2840.1638  2p  -2546.1760  3s   -492.6880  3p   -394.6091
       3d   -234.8237
  38-  1s -19930.7622  2s  -2840.1986  2p  -2546.2104  3s   -492.7252  3p   -394.6463
       3d   -234.8611
  39-  1s -19930.7622  2s  -2840.1986  2p  -2546.2104  3s   -492.7252  3p   -394.6463
       3d   -234.8611
  40-  1s -19930.7622  2s  -2840.1986  2p  -2546.2104  3s   -492.7252  3p   -394.6463
       3d   -234.8611
```

A level's depth is the highest filled level less its own energy:

| Site | Shell | Depth in r²SCAN (eV) | Depth in LAK (eV) |
| --- | --- | --- | --- |
| F1 | 1s | 670.933 | 671.678 |
| F2 | 1s | 670.658 | 671.403 |
| F3 | 1s | 670.488 | 671.219 |
| F4 | 1s | 670.044 | 670.835 |
| F5 | 1s | 670.085 | 670.867 |
| F6 | 1s | 670.053 | 670.844 |
| F7 | 1s | 670.701 | 671.429 |
| F8 | 1s | 670.021 | 670.804 |
| F9 | 1s | 670.400 | 671.129 |
| Mo1 | 3d | 233.195 | 237.320 |
| Mo2 | 3d | 233.147 | 237.282 |

Its holes are made in a supercell of 80 atoms, in which a hole's images lie at least 9.7 Å away. The electron leaves the cell, whose charge a uniform background cancels.

The charge's images are screened by the electrons' permittivity, which r²SCAN gives, for independent particles and at zero frequency, as:

```
  frequency dependent      REAL DIELECTRIC FUNCTION (independent particle, no local field effects) density-density
     E(ev)        X           Y           Z          XY          YZ          ZX
  --------------------------------------------------------------------------------------------------------------
    0.000000    3.189105    3.112198    2.842093    0.000000   -0.000000    0.115458
```

With it, Ewald's sum for a point charge in this supercell gives 0.657 eV, which the images have taken off the hole's energy and is added back.

A hole in F1's 1s shell, on a 3×3×2 mesh, with a net moment of 32 μB before it. The net moment is held, since making a hole flips no spin. The hole pulls an empty level down to the valence top or below it, and the gap, which is negative if an empty level of one spin lies under a filled one of the other, goes from 1.09 to 0.09 eV. Electrons flow into that level, and the charge may spread. The settings with the hole are below, and then the last cycles without it and with it.

```
ENCUT = 450
LREAL = Auto
NBANDS = 364
ISMEAR = 0
SIGMA = 0.03
ISPIN = 2
LDAU = True
LDAUL = -1 -1 2
LDAUU = 0.0 0.0 1.3
METAGGA = R2SCAN
ICORELEVEL = 2
CLNT = 1
CLN = 1
CLL = 0
CLZ = 1
NELECT = 672.0
NUPDOWN = 32

       N       E                     dE             d eps       ncg     rms          rms(c)
DAV:  24    -0.824921588924E+03   -0.10247E-03   -0.86385E-04 10000   0.413E-02    0.204E-02
DAV:  25    -0.824921642031E+03   -0.53107E-04   -0.46689E-04  9940   0.360E-02
   1 F= -.82492164E+03 E0= -.82492164E+03  d E =-.339907E-37  mag=    32.0000
the core state eigenenergies are
   1-  1s   -669.1895

       N       E                     dE             d eps       ncg     rms          rms(c)
DAV:  29    -0.100167812264E+04    0.13126E-03   -0.30806E-05  9840   0.198E-02    0.421E-01
DAV:  30    -0.100167814829E+04   -0.25650E-04   -0.11666E-05  9100   0.145E-02
   1 F= -.10016781E+04 E0= -.10016777E+04  d E =-.988765E-03  mag=    32.0000
```

VASP's list of core levels for the supercell without the hole has it at -669.1895 eV. So the hole adds (-1001.678) − (-824.922) + (-669.189) + 0.657 = -845.289 eV to the level's depth.

A hole in F8's 1s shell, on a 3×3×2 mesh, with a net moment of 32 μB before it. The net moment is held, since making a hole flips no spin. The hole pulls an empty level down to the valence top or below it, and the gap, which is negative if an empty level of one spin lies under a filled one of the other, goes from 1.09 to 0.01 eV. Electrons flow into that level, and the charge may spread. The settings with the hole are below, and then the last cycles without it and with it.

```
ENCUT = 450
LREAL = Auto
NBANDS = 364
ISMEAR = 0
SIGMA = 0.03
ISPIN = 2
LDAU = True
LDAUL = -1 -1 2
LDAUU = 0.0 0.0 1.3
METAGGA = R2SCAN
ICORELEVEL = 2
CLNT = 1
CLN = 1
CLL = 0
CLZ = 1
NELECT = 672.0
NUPDOWN = 32

       N       E                     dE             d eps       ncg     rms          rms(c)
DAV:  24    -0.824944446214E+03   -0.10334E-03   -0.89309E-04  9990   0.407E-02    0.203E-02
DAV:  25    -0.824944497196E+03   -0.50981E-04   -0.45726E-04  9850   0.376E-02
   1 F= -.82494450E+03 E0= -.82494450E+03  d E =-.136285E-36  mag=    32.0000
the core state eigenenergies are
   1-  1s   -668.2715

       N       E                     dE             d eps       ncg     rms          rms(c)
DAV:  18    -0.100339474201E+04   -0.11238E-03   -0.17994E-04 10340   0.450E-02    0.367E-02
DAV:  19    -0.100339475398E+04   -0.11975E-04   -0.70722E-05  9100   0.364E-02
   1 F= -.10033948E+04 E0= -.10033900E+04  d E =-.944387E-02  mag=    32.0000
```

VASP's list of core levels for the supercell without the hole has it at -668.2715 eV. So the hole adds (-1003.390) − (-824.944) + (-668.271) + 0.657 = -846.061 eV to the level's depth.

A hole in F9's 1s shell, on a 3×3×2 mesh, with a net moment of 32 μB before it. The net moment is held, since making a hole flips no spin. The settings with the hole are below, and then the last cycles without it and with it.

```
ENCUT = 450
LREAL = Auto
NBANDS = 364
ISMEAR = 0
SIGMA = 0.03
ISPIN = 2
LDAU = True
LDAUL = -1 -1 2
LDAUU = 0.0 0.0 1.3
METAGGA = R2SCAN
ICORELEVEL = 2
CLNT = 1
CLN = 1
CLL = 0
CLZ = 1
NELECT = 672.0
NUPDOWN = 32

       N       E                     dE             d eps       ncg     rms          rms(c)
DAV:  24    -0.824942259630E+03   -0.98443E-04   -0.88385E-04  9990   0.422E-02    0.212E-02
DAV:  25    -0.824942309750E+03   -0.50121E-04   -0.44511E-04  9790   0.359E-02
   1 F= -.82494231E+03 E0= -.82494231E+03  d E =-.312996E-37  mag=    32.0000
the core state eigenenergies are
   1-  1s   -668.6527

       N       E                     dE             d eps       ncg     rms          rms(c)
DAV:  14    -0.100223337103E+04   -0.14769E-03   -0.75404E-04 12760   0.674E-02    0.731E-02
DAV:  15    -0.100223341594E+04   -0.44907E-04   -0.35488E-04 10740   0.457E-02
   1 F= -.10022334E+04 E0= -.10022330E+04  d E =-.898020E-03  mag=    32.0000
```

VASP's list of core levels for the supercell without the hole has it at -668.6527 eV. So the hole adds (-1002.233) − (-824.942) + (-668.653) + 0.657 = -845.287 eV to the level's depth.

A hole in Mo1's 3d shell, on a 3×3×2 mesh, with a net moment of 32 μB before it. The atom's own moment goes from 0.98 to 1.60 μB. The net moment is held, since making a hole flips no spin. The hole pulls an empty level down to the valence top or below it, and the gap, which is negative if an empty level of one spin lies under a filled one of the other, goes from 1.09 to 0.02 eV. Electrons flow into that level, and the charge may spread. The settings with the hole are below, and then the last cycles without it and with it.

```
ENCUT = 450
LREAL = Auto
NBANDS = 364
ISMEAR = 0
SIGMA = 0.1
ISPIN = 2
LDAU = True
LDAUL = -1 2 2
LDAUU = 0.0 1.3 1.3
METAGGA = R2SCAN
ICORELEVEL = 2
CLNT = 2
CLN = 3
CLL = 2
CLZ = 1
NELECT = 672.0
NUPDOWN = 32

       N       E                     dE             d eps       ncg     rms          rms(c)
DAV:  24    -0.824945592184E+03   -0.92707E-04   -0.78737E-04  9990   0.388E-02    0.233E-02
DAV:  25    -0.824945640063E+03   -0.47879E-04   -0.43191E-04  9850   0.340E-02
   1 F= -.82494564E+03 E0= -.82494564E+03  d E =-.191685E-12  mag=    32.0000
the core state eigenenergies are
  65-  1s -19912.3722  2s  -2830.4822  2p  -2535.5042  3s   -488.7170  3p   -390.7650
       3d   -231.1711

       N       E                     dE             d eps       ncg     rms          rms(c)
DAV:  15    -0.105946379638E+04   -0.16092E-03   -0.14046E-03 12940   0.543E-02    0.438E-02
DAV:  16    -0.105946386753E+04   -0.71150E-04   -0.52303E-04  9810   0.381E-02
   1 F= -.10594639E+04 E0= -.10594257E+04  d E =-.763908E-01  mag=    32.0000
```

VASP's list of core levels for the supercell without the hole has it at -231.1711 eV. So the hole adds (-1059.426) − (-824.946) + (-231.171) + 0.657 = -464.995 eV to the level's depth.

| Site | Depth (eV) | Hole taken from | What it adds (eV) | Sum (eV) |
| --- | --- | --- | --- | --- |
| F1 | 670.933 | F1 | -845.289 | -174.356 |
| F2 | 670.658 | F9 | -845.287 | -174.629 |
| F3 | 670.488 | F9 | -845.287 | -174.799 |
| F4 | 670.044 | F8 | -846.061 | -176.017 |
| F5 | 670.085 | F8 | -846.061 | -175.976 |
| F6 | 670.053 | F8 | -846.061 | -176.007 |
| F7 | 670.701 | F1 | -845.289 | -174.588 |
| F8 | 670.021 | F8 | -846.061 | -176.040 |
| F9 | 670.400 | F9 | -845.287 | -174.887 |
| Mo1 | 233.195 | Mo1 | -464.995 | -231.800 |
| Mo2 | 233.147 | Mo1 | -464.995 | -231.848 |

### Shifts

The mean of F's sums in CoMoF6, weighted by atoms, is -175.501 eV. So F1's line lies at -175.118 − (-175.501) = +0.38 eV from it. The column without the hole is the same difference of the depths alone, and the error bar is how much that changes in LAK.

| Element | Reference | Mean of its sums (eV) |
| --- | --- | --- |
| F | CoMoF6 | -175.501 |
| Co | CoMoF6 | -502.675 |
| Mo | CoMoF6 | -231.860 |

| Line | Phase | Site | Atoms | Reference | Shift (eV) | That shell's level, without the hole (eV) | Own hole |
| --- | --- | --- | --- | --- | --- | --- | --- |
| F 1s | F1-1 | F1 | 2 | CoMoF6 | +0.38 ± 0.75 | +0.88 | yes |
| F 1s | F1-1 | F2 | 2 | CoMoF6 | -0.78 ± 0.79 | -0.37 | yes |
| F 1s | F1-1 | F3 | 2 | CoMoF6 | -0.04 ± 0.74 | +0.07 | no |
| F 1s | F1-1 | F4 | 2 | CoMoF6 | +0.54 ± 0.74 | +0.32 | yes |
| F 1s | F1-1 | F5 | 2 | CoMoF6 | +0.02 ± 0.78 | +0.13 | yes |
| F 1s | F1-1 | F6 | 2 | CoMoF6 | -0.07 ± 0.75 | -0.26 | yes |
| F 1s | F1-1 | F7 | 2 | CoMoF6 | -0.17 ± 0.75 | -0.37 | no |
| F 1s | F1-1 | F8 | 2 | CoMoF6 | +0.02 ± 0.77 | -0.17 | no |
| F 1s | F1-1 | F9 | 2 | CoMoF6 | +0.05 ± 0.75 | +0.16 | no |
| F 1s | F1-1 | F10 | 2 | CoMoF6 | +0.80 ± 0.76 | +1.00 | yes |
| F 1s | F1-1 | F11 | 2 | CoMoF6 | +0.01 ± 0.79 | +0.12 | no |
| F 1s | F1-1 | F12 | 2 | CoMoF6 | -0.54 ± 0.78 | +0.42 | yes |
| F 1s | F1-1 | F13 | 2 | CoMoF6 | +0.17 ± 0.72 | +0.28 | no |
| F 1s | CoMoF6 | F1 | 2 | CoMoF6 | +0.11 ± 0.06 | +0.25 | yes |
| F 1s | CoMoF6 | F2 | 2 | CoMoF6 | -0.06 ± 0.12 | +0.11 | yes |
| F 1s | CoMoF6 | F3 | 2 | CoMoF6 | -0.05 ± 0.06 | -0.36 | yes |
| F 1s | MoF4 | F1 | 4 | CoMoF6 | +1.14 ± 0.67 | +0.93 | yes |
| F 1s | MoF4 | F2 | 4 | CoMoF6 | +0.87 ± 0.67 | +0.65 | no |
| F 1s | MoF4 | F3 | 4 | CoMoF6 | +0.70 ± 0.66 | +0.48 | no |
| F 1s | MoF4 | F4 | 4 | CoMoF6 | -0.52 ± 0.71 | +0.04 | no |
| F 1s | MoF4 | F5 | 4 | CoMoF6 | -0.47 ± 0.70 | +0.08 | no |
| F 1s | MoF4 | F6 | 4 | CoMoF6 | -0.51 ± 0.71 | +0.05 | no |
| F 1s | MoF4 | F7 | 2 | CoMoF6 | +0.91 ± 0.66 | +0.69 | no |
| F 1s | MoF4 | F8 | 4 | CoMoF6 | -0.54 ± 0.70 | +0.01 | yes |
| F 1s | MoF4 | F9 | 2 | CoMoF6 | +0.61 ± 0.66 | +0.39 | yes |
| Co 2p | F1-1 | Co1 | 2 | CoMoF6 | +0.20 ± 0.24 | +0.14 | yes |
| Co 2p | F1-1 | Co2 | 1 | CoMoF6 | +0.25 ± 0.23 | -0.13 | yes |
| Mo 3d | F1-1 | Mo1 | 2 | CoMoF6 | -0.06 ± 0.20 | -0.11 | yes |
| Mo 3d | F1-1 | Mo2 | 1 | CoMoF6 | -0.13 ± 0.16 | +0.05 | yes |
| Mo 3d | F1-1 | Mo3 | 2 | CoMoF6 | +0.03 ± 0.18 | +0.53 | yes |
| Mo 3d | MoF4 | Mo1 | 4 | CoMoF6 | +0.06 ± 0.23 | +0.20 | yes |
| Mo 3d | MoF4 | Mo2 | 4 | CoMoF6 | +0.01 ± 0.22 | +0.15 | no |

Where a hole closes the gap in one of two crystals that are compared, that crystal's correction for images is added to the ± of that line's shifts and spacings, and where it does in both, the difference between their corrections is.

The spacing of two elements' lines needs no valence top, and no correction for images while both holes stay compact, so its change from a competing phase is the surer mark. Its error bar is how much the same change, taken from the depths alone, differs in LAK.

| Lines | Phase | Competing phase | Difference of the mean sums (eV) | The same in the competing phase (eV) | Change (eV) |
| --- | --- | --- | --- | --- | --- |
| Co 2p − F 1s | F1-1 | CoMoF6 | -326.985 | -327.174 | +0.19 ± 0.91 |
| Mo 3d − F 1s | F1-1 | CoMoF6 | -56.426 | -56.359 | -0.07 ± 0.90 |
| Mo 3d − F 1s | F1-1 | MoF4 | -56.426 | -56.504 | +0.08 ± 0.07 |
| Mo 3d − Co 2p | F1-1 | CoMoF6 | 270.558 | 270.814 | -0.26 ± 0.22 |

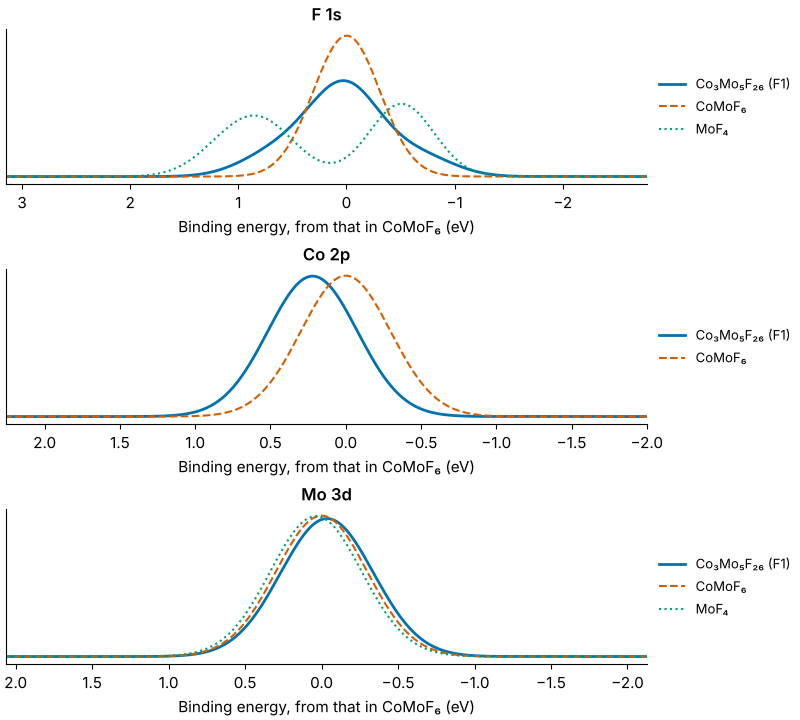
The core-level photoemission lines of Co3Mo5F26 (F1) and of its competing phases, with a core hole, in r²SCAN+U. Each crystal's energies are counted from its own valence top, or Fermi level if it has no gap, so unless both are metals, an offset between two crystals' lines includes the difference between those zeros. Each panel's zero is the mean line of the phase that its axis names. Lines are drawn 0.7 eV wide, without spin–orbit partners or satellites.

### Wall times

Each is the whole time from the start to the converged result. Like runs can differ several times over from one machine to another.

```
VASP, r²SCAN+U, core levels, Co3Mo5F26 (F1-1), 34 atoms, 500 eV, 5×3×2 k-points: 17.7 min on 60 virtual CPU cores (Intel(R) Xeon(R) Processor)
VASP, LAK+U, core levels, Co3Mo5F26 (F1-1), 34 atoms, 500 eV, 5×3×2 k-points: 10.3 min on 60 virtual CPU cores (Intel(R) Xeon(R) Processor)
VASP, r²SCAN+U, permittivity, Co3Mo5F26 (F1-1), 34 atoms, 450 eV, 7×5×3 k-points: 39.6 min on 60 virtual CPU cores (AMD EPYC)
VASP, r²SCAN+U, ground state, a hole in F1's 1s and its K edge, Co3Mo5F26 (F1-1), 68 atoms, 450 eV, 3×3×2 k-points, then 840 bands on 3×3×2: 42.5 min on 60 virtual CPU cores (Intel(R) Xeon(R) Processor)
VASP, r²SCAN+U, ground state, a hole in F2's 1s and its K edge, Co3Mo5F26 (F1-1), 68 atoms, 450 eV, 3×3×2 k-points, then 840 bands on 3×3×2: 55.4 min on 60 virtual CPU cores (AMD EPYC)
VASP, r²SCAN+U, ground state, a hole in F4's 1s and its K edge, Co3Mo5F26 (F1-1), 68 atoms, 450 eV, 3×3×2 k-points, then 840 bands on 3×3×2: 137.1 min on 60 virtual CPU cores (Intel(R) Xeon(R) Processor)
VASP, r²SCAN+U, ground state, a hole in F5's 1s and its K edge, Co3Mo5F26 (F1-1), 68 atoms, 450 eV, 3×3×2 k-points, then 840 bands on 3×3×2: 126.2 min on 60 virtual CPU cores (AMD EPYC)
VASP, r²SCAN+U, ground state, a hole in F6's 1s and its K edge, Co3Mo5F26 (F1-1), 68 atoms, 450 eV, 3×3×2 k-points, then 840 bands on 3×3×2: 55.3 min on 60 virtual CPU cores (Intel(R) Xeon(R) Processor)
VASP, r²SCAN+U, ground state, a hole in F10's 1s and its K edge, Co3Mo5F26 (F1-1), 68 atoms, 450 eV, 3×3×2 k-points, then 840 bands on 3×3×2: 38.2 min on 60 virtual CPU cores (Intel(R) Xeon(R) Processor)
VASP, r²SCAN+U, ground state, a hole in F12's 1s and its K edge, Co3Mo5F26 (F1-1), 68 atoms, 450 eV, 3×3×2 k-points, then 840 bands on 3×3×2: 65.5 min on 60 virtual CPU cores (AMD EPYC)
VASP, r²SCAN+U, ground state and a hole in Co1's 2p, Co3Mo5F26 (F1-1), 68 atoms, 450 eV, 3×3×2 k-points: 115.7 min on 60 virtual CPU cores (AMD EPYC)
VASP, r²SCAN+U, ground state and a hole in Co2's 2p, Co3Mo5F26 (F1-1), 68 atoms, 450 eV, 3×3×2 k-points: 83.9 min on 60 virtual CPU cores (Intel(R) Xeon(R) Processor)
VASP, r²SCAN+U, ground state and a hole in Mo1's 3d, Co3Mo5F26 (F1-1), 68 atoms, 450 eV, 3×3×2 k-points: 122.5 min on 60 virtual CPU cores (Intel(R) Xeon(R) Processor)
VASP, r²SCAN+U, ground state and a hole in Mo2's 3d, Co3Mo5F26 (F1-1), 68 atoms, 450 eV, 3×3×2 k-points: 40.2 min on 60 virtual CPU cores (Intel(R) Xeon(R) Processor)
VASP, r²SCAN+U, ground state and a hole in Mo3's 3d, Co3Mo5F26 (F1-1), 68 atoms, 450 eV, 3×3×2 k-points: 105.7 min on 60 virtual CPU cores (Intel(R) Xeon(R) Processor)
VASP, r²SCAN+U, core levels, CoMoF6, 8 atoms, 500 eV, 6×6×5 k-points: 14.6 min on 16 virtual CPU cores (AMD EPYC)
VASP, LAK+U, core levels, CoMoF6, 8 atoms, 500 eV, 6×6×5 k-points: 82.9 min on 16 virtual CPU cores (Intel(R) Xeon(R) Processor @ 2.80GHz)
VASP, r²SCAN+U, permittivity, CoMoF6, 8 atoms, 450 eV, 8×8×7 k-points: 57.9 min on 16 virtual CPU cores (Intel(R) Xeon(R) Processor @ 2.80GHz)
VASP, r²SCAN+U, ground state, a hole in F1's 1s and its K edge, CoMoF6, 48 atoms, 450 eV, 3×3×3 k-points, then 600 bands on 4×3×3: 40.2 min on 60 virtual CPU cores (AMD EPYC)
VASP, r²SCAN+U, ground state, a hole in F2's 1s and its K edge, CoMoF6, 48 atoms, 450 eV, 3×3×3 k-points, then 576 bands on 4×3×3: 184.5 min on 16 virtual CPU cores (Intel(R) Xeon(R) Processor)
VASP, r²SCAN+U, ground state, a hole in F3's 1s and its K edge, CoMoF6, 48 atoms, 450 eV, 3×3×3 k-points, then 600 bands on 4×3×3: 27.6 min on 60 virtual CPU cores (Intel(R) Xeon(R) Processor)
VASP, r²SCAN+U, ground state and a hole in Co1's 2p, CoMoF6, 48 atoms, 450 eV, 3×3×3 k-points: 236.6 min on 60 virtual CPU cores (AMD EPYC)
VASP, r²SCAN+U, ground state and a hole in Mo1's 3d, CoMoF6, 48 atoms, 450 eV, 3×3×3 k-points: 19.5 min on 60 virtual CPU cores (AMD EPYC)
VASP, r²SCAN+U, core levels, MoF4, 40 atoms, 500 eV, 3×3×3 k-points: 5.7 min on 60 virtual CPU cores (AMD EPYC)
VASP, LAK+U, core levels, MoF4, 40 atoms, 500 eV, 3×3×3 k-points: 6.2 min on 60 virtual CPU cores (AMD EPYC)
VASP, r²SCAN+U, permittivity, MoF4, 40 atoms, 450 eV, 5×4×4 k-points: 18.9 min on 60 virtual CPU cores (Intel(R) Xeon(R) Processor)
VASP, r²SCAN+U, ground state, a hole in F1's 1s and its K edge, MoF4, 80 atoms, 450 eV, 3×3×2 k-points, then 960 bands on 3×3×2: 31.6 min on 60 virtual CPU cores (Intel(R) Xeon(R) Processor)
VASP, r²SCAN+U, ground state, a hole in F8's 1s and its K edge, MoF4, 80 atoms, 450 eV, 3×3×2 k-points, then 960 bands on 3×3×2: 42.6 min on 60 virtual CPU cores (Intel(R) Xeon(R) Processor)
VASP, r²SCAN+U, ground state, a hole in F9's 1s and its K edge, MoF4, 80 atoms, 450 eV, 3×3×2 k-points, then 960 bands on 3×3×2: 25.9 min on 60 virtual CPU cores (Intel(R) Xeon(R) Processor)
VASP, r²SCAN+U, ground state and a hole in Mo1's 3d, MoF4, 80 atoms, 450 eV, 3×3×2 k-points: 28.5 min on 60 virtual CPU cores (AMD EPYC)
```

## Valence photoemission of Co3Mo5F26, polymorph F1

An X-ray ejects a valence electron from close to a nucleus, where its orbital is much as in the free atom. So the spectrum is the density of filled states, with each element's s, p, d and f parts weighted by that atomic shell's cross-section: I(E) = Σ (σ/s) × D(E), with s the share that is explained below. The weights fall at different rates as the photons harden, so two photon energies tell the orbitals apart.

The states are from r²SCAN+U, at a cutoff of 500 eV, on the structure that r²SCAN+rVV10 relaxed, and are repeated in LAK, a meta-GGA of another design, for an error bar. Their energies are Kohn–Sham levels, which put localised bands at too small a binding energy. Spin–orbit splitting, satellites, lifetimes and the angle of emission are left out. Spectra are broadened to 0.6 eV at half height.

A cross-section is for a whole electron, while D(E) counts only the part of each state that lies inside the atoms' spheres. So each cross-section is divided by the share of the free atom's orbital that lies inside the same sphere. That is rough where the share is small, as for a cation's empty outer shells.

Nothing bound by more than 34 eV is shown.

Ordering of polymorph F1: F1-1, P-1, 34 atoms, standing for orderings with 100% of the polymorph's weight at 300 K.

Spins in F1-1 are collinear and opposed, the lowest order found in this cell; in CoMoF6 are parallel (ferromagnetic), as relaxed, which need not be the lowest order; in MoF4 are parallel (ferromagnetic), as relaxed, which need not be the lowest order. The atoms of F1-1 stay where they were relaxed with parallel spins, and ± leaves out relaxing them again. U − J is 2.5 eV on Co (set by HSE06's moment) and 1.3 eV on Mo (set by half of HSE06's gap), in r²SCAN and LAK alike. The orbitals' filling isn't controlled, so a shell that can be filled in several ways need not be in the lowest, or in the same one in every run.

For reference, CoMoF6 and MoF4 are relaxed in the same way and put through the same calculation. They made up the lowest mixture of competing phases at 0 K in the learned potential of the structure search. DFT may favour another mixture, so a sample that split could hold other phases, with other spectra.

The cross-sections are calculated for free atoms in their ground configurations, in the Hartree–Fock–Slater model, without relativity. For each electron of a shell l they are σ = (4π²αω/3)[l R(l − 1)² + (l + 1) R(l + 1)²]/(2l + 1), with R the radial dipole integral to the continuum. Each orbital is given the cross-section of the element's outermost shell of that kind. Where the filled s or p shell beneath is in the valence too, states within 6 eV of that deep band's peak are given the deep shell's cross-section instead. A d or f part with no such shell in the valence is mostly the neighbours' tails, and gets no weight.

| Shell | Level in the free atom (eV) | Barns per electron at 1.5 keV | Barns per electron at 6 keV | Radius set for the sphere (Å) | Share inside it |
| --- | --- | --- | --- | --- | --- |
| F 2s | -35.9 | 1400 | 29.8 | 0.85 | 0.908 |
| F 2p | -17.0 | 126 | 0.679 | 0.85 | 0.846 |
| Co 4s | -7.7 | 350 | 17.8 | 1.26 | 0.376 |
| Co 4p | -3.7 | 93.3 | 1.74 | 1.26 | 0.116 |
| Co 3d | -14.2 | 506 | 2.09 | 1.26 | 0.975 |
| Mo 5s | -5.7 | 219 | 14.3 | 1.45 | 0.252 |
| Mo 5p | -3.1 | 79.4 | 2.8 | 1.45 | 0.0633 |
| Mo 4d | -7.2 | 862 | 7.92 | 1.45 | 0.874 |

### Co3Mo5F26, polymorph F1, ordering F1-1

In r²SCAN+U, on a 6×4×3 mesh, the highest filled level is at 2.5075 eV. The settings and the last cycles are below, and then, as a sample of VASP's projections, those of the highest filled band of spin up at the first k-point. The atoms are 26 F, 3 Co, 5 Mo, in that order.

```
ENCUT = 500
ISMEAR = 0
SIGMA = 0.03
ISPIN = 2
LDAU = True
LDAUL = -1 2 2
LDAUU = 0.0 2.5 1.3
METAGGA = R2SCAN
LORBIT = 1
RWIGS = 0.85 1.26 1.45

       N       E                     dE             d eps       ncg     rms          rms(c)
DAV:  49    -0.338547692275E+03   -0.50224E-04   -0.14159E-05 15350   0.114E-01    0.787E-02
DAV:  50    -0.338547710874E+03   -0.18599E-04   -0.49918E-05 18840   0.641E-02
   1 F= -.33854771E+03 E0= -.33854771E+03  d E =-.173269E-19  mag=     0.9996

band   152 # energy    2.50477055 # occ.  1.00000000
ion      s     py     pz     px    dxy    dyz    dz2    dxz  x2-y2  fy3x2   fxyz   fyz2    fz3   fxz2   fzx2    fx3    tot
    1  0.000  0.000  0.000  0.000  0.000  0.000  0.000  0.000  0.000  0.000  0.000  0.000  0.000  0.000  0.000  0.000  0.000
    2  0.000  0.002  0.037  0.009  0.000  0.000  0.000  0.000  0.000  0.000  0.000  0.000  0.000  0.000  0.000  0.000  0.049
    3  0.000  0.000  0.000  0.000  0.000  0.000  0.000  0.000  0.000  0.000  0.000  0.000  0.000  0.000  0.000  0.000  0.000
    4  0.000  0.002  0.002  0.007  0.000  0.000  0.000  0.000  0.000  0.000  0.000  0.000  0.000  0.000  0.000  0.000  0.011
    5  0.000  0.002  0.002  0.007  0.000  0.000  0.000  0.000  0.000  0.000  0.000  0.000  0.000  0.000  0.000  0.000  0.011
    6  0.000  0.000  0.000  0.000  0.000  0.000  0.000  0.000  0.000  0.000  0.000  0.000  0.000  0.000  0.000  0.000  0.000
    7  0.000  0.000  0.000  0.000  0.000  0.000  0.000  0.000  0.000  0.000  0.000  0.000  0.000  0.000  0.000  0.000  0.000
    8  0.000  0.000  0.000  0.000  0.000  0.000  0.000  0.000  0.000  0.000  0.000  0.000  0.000  0.000  0.000  0.000  0.000
    9  0.000  0.004  0.006  0.014  0.000  0.000  0.000  0.000  0.000  0.000  0.000  0.000  0.000  0.000  0.000  0.000  0.025
   10  0.000  0.001  0.019  0.006  0.000  0.000  0.000  0.000  0.000  0.000  0.000  0.000  0.000  0.000  0.000  0.000  0.027
   11  0.000  0.000  0.000  0.000  0.000  0.000  0.000  0.000  0.000  0.000  0.000  0.000  0.000  0.000  0.000  0.000  0.000
   12  0.000  0.002  0.037  0.009  0.000  0.000  0.000  0.000  0.000  0.000  0.000  0.000  0.000  0.000  0.000  0.000  0.049
   13  0.000  0.000  0.000  0.000  0.000  0.000  0.000  0.000  0.000  0.000  0.000  0.000  0.000  0.000  0.000  0.000  0.000
   14  0.000  0.000  0.000  0.000  0.000  0.000  0.000  0.000  0.000  0.000  0.000  0.000  0.000  0.000  0.000  0.000  0.000
   15  0.000  0.000  0.000  0.000  0.000  0.000  0.000  0.000  0.000  0.000  0.000  0.000  0.000  0.000  0.000  0.000  0.000
   16  0.000  0.000  0.000  0.000  0.000  0.000  0.000  0.000  0.000  0.000  0.000  0.000  0.000  0.000  0.000  0.000  0.000
   17  0.000  0.000  0.000  0.000  0.000  0.000  0.000  0.000  0.000  0.000  0.000  0.000  0.000  0.000  0.000  0.000  0.001
   18  0.000  0.000  0.000  0.000  0.000  0.000  0.000  0.000  0.000  0.000  0.000  0.000  0.000  0.000  0.000  0.000  0.000
   19  0.000  0.000  0.000  0.000  0.000  0.000  0.000  0.000  0.000  0.000  0.000  0.000  0.000  0.000  0.000  0.000  0.000
   20  0.000  0.000  0.000  0.000  0.000  0.000  0.000  0.000  0.000  0.000  0.000  0.000  0.000  0.000  0.000  0.000  0.000
   21  0.000  0.001  0.019  0.006  0.000  0.000  0.000  0.000  0.000  0.000  0.000  0.000  0.000  0.000  0.000  0.000  0.027
   22  0.000  0.004  0.006  0.014  0.000  0.000  0.000  0.000  0.000  0.000  0.000  0.000  0.000  0.000  0.000  0.000  0.025
   23  0.000  0.000  0.000  0.000  0.000  0.000  0.000  0.000  0.000  0.000  0.000  0.000  0.000  0.000  0.000  0.000  0.000
   24  0.000  0.000  0.000  0.000  0.000  0.000  0.000  0.000  0.000  0.000  0.000  0.000  0.000  0.000  0.000  0.000  0.001
   25  0.000  0.000  0.000  0.000  0.000  0.000  0.000  0.000  0.000  0.000  0.000  0.000  0.000  0.000  0.000  0.000  0.000
   26  0.000  0.000  0.000  0.000  0.000  0.000  0.000  0.000  0.000  0.000  0.000  0.000  0.000  0.000  0.000  0.000  0.000
   27  0.000  0.000  0.000  0.000  0.000  0.000  0.000  0.000  0.000  0.000  0.000  0.000  0.000  0.000  0.000  0.000  0.000
   28  0.000  0.000  0.000  0.001  0.000  0.000  0.000  0.000  0.000  0.000  0.000  0.000  0.000  0.000  0.000  0.000  0.002
   29  0.000  0.000  0.000  0.000  0.000  0.000  0.000  0.000  0.000  0.000  0.000  0.000  0.000  0.000  0.000  0.000  0.000
   30  0.000  0.000  0.000  0.000  0.030  0.020  0.177  0.080  0.032  0.000  0.000  0.000  0.000  0.000  0.000  0.000  0.340
   31  0.000  0.000  0.000  0.000  0.000  0.000  0.000  0.000  0.000  0.000  0.000  0.000  0.000  0.000  0.000  0.000  0.000
   32  0.000  0.000  0.000  0.000  0.030  0.020  0.177  0.080  0.032  0.000  0.000  0.000  0.000  0.000  0.000  0.000  0.340
   33  0.000  0.000  0.000  0.000  0.000  0.000  0.001  0.000  0.000  0.000  0.000  0.000  0.000  0.000  0.000  0.000  0.002
   34  0.000  0.000  0.000  0.000  0.000  0.000  0.001  0.000  0.000  0.000  0.000  0.000  0.000  0.000  0.000  0.000  0.002
tot    0.000  0.018  0.131  0.074  0.060  0.041  0.358  0.163  0.065  0.000  0.000  0.000  0.000  0.001  0.000  0.000  0.912
```

In LAK+U, on a 6×4×3 mesh, the highest filled level is at 2.4110 eV. The settings and the last cycles are below, and then, as a sample of VASP's projections, those of the highest filled band of spin up at the first k-point. The atoms are 26 F, 3 Co, 5 Mo, in that order.

```
ENCUT = 500
ISMEAR = 0
SIGMA = 0.03
ISPIN = 2
LDAU = True
LDAUL = -1 2 2
LDAUU = 0.0 2.5 1.3
METAGGA = LAK
LORBIT = 1
RWIGS = 0.85 1.26 1.45

       N       E                     dE             d eps       ncg     rms          rms(c)
DAV:  49    -0.343355683968E+02   -0.46787E-04   -0.14537E-04 21640   0.258E-01    0.202E-02
DAV:  50    -0.343355881329E+02   -0.19736E-04   -0.27982E-05 16900   0.133E-01
   1 F= -.34335588E+02 E0= -.34335588E+02  d E =-.342634E-56  mag=     0.9998

band   152 # energy    2.37379906 # occ.  1.00000000
ion      s     py     pz     px    dxy    dyz    dz2    dxz  x2-y2  fy3x2   fxyz   fyz2    fz3   fxz2   fzx2    fx3    tot
    1  0.000  0.000  0.000  0.000  0.000  0.000  0.000  0.000  0.000  0.000  0.000  0.000  0.000  0.000  0.000  0.000  0.000
    2  0.000  0.001  0.038  0.009  0.000  0.000  0.000  0.000  0.000  0.000  0.000  0.000  0.000  0.000  0.000  0.000  0.050
    3  0.000  0.000  0.000  0.000  0.000  0.000  0.000  0.000  0.000  0.000  0.000  0.000  0.000  0.000  0.000  0.000  0.000
    4  0.000  0.002  0.002  0.007  0.000  0.000  0.000  0.000  0.000  0.000  0.000  0.000  0.000  0.000  0.000  0.000  0.011
    5  0.000  0.002  0.002  0.007  0.000  0.000  0.000  0.000  0.000  0.000  0.000  0.000  0.000  0.000  0.000  0.000  0.011
    6  0.000  0.000  0.000  0.000  0.000  0.000  0.000  0.000  0.000  0.000  0.000  0.000  0.000  0.000  0.000  0.000  0.000
    7  0.000  0.000  0.000  0.000  0.000  0.000  0.000  0.000  0.000  0.000  0.000  0.000  0.000  0.000  0.000  0.000  0.000
    8  0.000  0.000  0.000  0.000  0.000  0.000  0.000  0.000  0.000  0.000  0.000  0.000  0.000  0.000  0.000  0.000  0.000
    9  0.000  0.005  0.006  0.015  0.000  0.000  0.000  0.000  0.000  0.000  0.000  0.000  0.000  0.000  0.000  0.000  0.026
   10  0.000  0.001  0.019  0.006  0.000  0.000  0.000  0.000  0.000  0.000  0.000  0.000  0.000  0.000  0.000  0.000  0.027
   11  0.000  0.000  0.000  0.000  0.000  0.000  0.000  0.000  0.000  0.000  0.000  0.000  0.000  0.000  0.000  0.000  0.000
   12  0.000  0.001  0.038  0.009  0.000  0.000  0.000  0.000  0.000  0.000  0.000  0.000  0.000  0.000  0.000  0.000  0.050
   13  0.000  0.000  0.000  0.000  0.000  0.000  0.000  0.000  0.000  0.000  0.000  0.000  0.000  0.000  0.000  0.000  0.000
   14  0.000  0.000  0.000  0.000  0.000  0.000  0.000  0.000  0.000  0.000  0.000  0.000  0.000  0.000  0.000  0.000  0.000
   15  0.000  0.000  0.000  0.000  0.000  0.000  0.000  0.000  0.000  0.000  0.000  0.000  0.000  0.000  0.000  0.000  0.000
   16  0.000  0.000  0.000  0.000  0.000  0.000  0.000  0.000  0.000  0.000  0.000  0.000  0.000  0.000  0.000  0.000  0.000
   17  0.000  0.000  0.000  0.000  0.000  0.000  0.000  0.000  0.000  0.000  0.000  0.000  0.000  0.000  0.000  0.000  0.001
   18  0.000  0.000  0.000  0.000  0.000  0.000  0.000  0.000  0.000  0.000  0.000  0.000  0.000  0.000  0.000  0.000  0.000
   19  0.000  0.000  0.000  0.000  0.000  0.000  0.000  0.000  0.000  0.000  0.000  0.000  0.000  0.000  0.000  0.000  0.000
   20  0.000  0.000  0.000  0.000  0.000  0.000  0.000  0.000  0.000  0.000  0.000  0.000  0.000  0.000  0.000  0.000  0.000
   21  0.000  0.001  0.019  0.006  0.000  0.000  0.000  0.000  0.000  0.000  0.000  0.000  0.000  0.000  0.000  0.000  0.027
   22  0.000  0.005  0.006  0.015  0.000  0.000  0.000  0.000  0.000  0.000  0.000  0.000  0.000  0.000  0.000  0.000  0.026
   23  0.000  0.000  0.000  0.000  0.000  0.000  0.000  0.000  0.000  0.000  0.000  0.000  0.000  0.000  0.000  0.000  0.000
   24  0.000  0.000  0.000  0.000  0.000  0.000  0.000  0.000  0.000  0.000  0.000  0.000  0.000  0.000  0.000  0.000  0.001
   25  0.000  0.000  0.000  0.000  0.000  0.000  0.000  0.000  0.000  0.000  0.000  0.000  0.000  0.000  0.000  0.000  0.000
   26  0.000  0.000  0.000  0.000  0.000  0.000  0.000  0.000  0.000  0.000  0.000  0.000  0.000  0.000  0.000  0.000  0.000
   27  0.000  0.000  0.000  0.000  0.000  0.000  0.000  0.000  0.000  0.000  0.000  0.000  0.000  0.000  0.000  0.000  0.000
   28  0.000  0.000  0.000  0.001  0.000  0.000  0.000  0.000  0.000  0.000  0.000  0.000  0.000  0.000  0.000  0.000  0.002
   29  0.000  0.000  0.000  0.000  0.000  0.000  0.000  0.000  0.000  0.000  0.000  0.000  0.000  0.000  0.000  0.000  0.000
   30  0.000  0.000  0.000  0.000  0.029  0.022  0.175  0.079  0.033  0.000  0.000  0.000  0.000  0.000  0.000  0.000  0.337
   31  0.000  0.000  0.000  0.000  0.000  0.000  0.000  0.000  0.000  0.000  0.000  0.000  0.000  0.000  0.000  0.000  0.000
   32  0.000  0.000  0.000  0.000  0.029  0.022  0.175  0.079  0.033  0.000  0.000  0.000  0.000  0.000  0.000  0.000  0.337
   33  0.000  0.000  0.000  0.000  0.000  0.000  0.001  0.000  0.000  0.000  0.000  0.000  0.000  0.000  0.000  0.000  0.002
   34  0.000  0.000  0.000  0.000  0.000  0.000  0.001  0.000  0.000  0.000  0.000  0.000  0.000  0.000  0.000  0.000  0.002
tot    0.000  0.019  0.134  0.075  0.058  0.044  0.354  0.159  0.066  0.000  0.000  0.000  0.000  0.001  0.000  0.000  0.911
```

The filled states of r²SCAN+U, per eV and atom, summed from VASP's projections with a Gaussian of standard deviation 0.15 eV, and the two spectra in barns per eV and atom, are below. Rows with next to no filled states are left out.

| Binding energy (eV) | F s | F p | Co s | Co p | Co d | Mo s | Mo p | Mo d | Mo f | At 1.5 keV | At 6 keV |
| --- | --- | --- | --- | --- | --- | --- | --- | --- | --- | --- | --- |
| -0.4 | 0.000 | 0.001 | 0.000 | 0.000 | 0.000 | 0.000 | 0.000 | 0.002 | 0.000 | 17.6 | 0.158 |
| -0.2 | 0.000 | 0.010 | 0.000 | 0.000 | 0.001 | 0.000 | 0.000 | 0.030 | 0.000 | 60.7 | 0.543 |
| 0.0 | 0.000 | 0.041 | 0.000 | 0.000 | 0.007 | 0.000 | 0.000 | 0.126 | 0.000 | 133 | 1.19 |
| 0.2 | 0.000 | 0.070 | 0.000 | 0.000 | 0.015 | 0.000 | 0.000 | 0.224 | 0.000 | 198 | 1.76 |
| 0.4 | 0.000 | 0.069 | 0.000 | 0.000 | 0.020 | 0.000 | 0.000 | 0.224 | 0.000 | 218 | 1.88 |
| 0.6 | 0.000 | 0.047 | 0.000 | 0.000 | 0.068 | 0.000 | 0.000 | 0.137 | 0.000 | 211 | 1.68 |
| 0.8 | 0.000 | 0.047 | 0.000 | 0.000 | 0.200 | 0.000 | 0.000 | 0.110 | 0.000 | 211 | 1.5 |
| 1.0 | 0.000 | 0.044 | 0.000 | 0.000 | 0.265 | 0.000 | 0.000 | 0.095 | 0.000 | 195 | 1.28 |
| 1.2 | 0.000 | 0.025 | 0.000 | 0.000 | 0.166 | 0.000 | 0.000 | 0.057 | 0.000 | 137 | 0.873 |
| 1.4 | 0.000 | 0.006 | 0.000 | 0.000 | 0.036 | 0.000 | 0.000 | 0.015 | 0.000 | 66.8 | 0.42 |
| 1.6 | 0.000 | 0.002 | 0.000 | 0.000 | 0.006 | 0.000 | 0.000 | 0.001 | 0.000 | 29.6 | 0.18 |
| 1.8 | 0.000 | 0.014 | 0.000 | 0.000 | 0.033 | 0.000 | 0.000 | 0.001 | 0.000 | 36 | 0.205 |
| 2.0 | 0.001 | 0.041 | 0.000 | 0.000 | 0.100 | 0.000 | 0.001 | 0.003 | 0.001 | 73 | 0.406 |
| 2.2 | 0.001 | 0.073 | 0.000 | 0.000 | 0.204 | 0.001 | 0.002 | 0.006 | 0.001 | 123 | 0.667 |
| 2.4 | 0.002 | 0.090 | 0.000 | 0.000 | 0.305 | 0.001 | 0.002 | 0.008 | 0.002 | 162 | 0.855 |
| 2.6 | 0.001 | 0.087 | 0.000 | 0.000 | 0.338 | 0.001 | 0.002 | 0.008 | 0.001 | 162 | 0.834 |
| 2.8 | 0.001 | 0.046 | 0.000 | 0.000 | 0.204 | 0.000 | 0.001 | 0.005 | 0.001 | 117 | 0.597 |
| 3.0 | 0.000 | 0.021 | 0.000 | 0.000 | 0.063 | 0.000 | 0.000 | 0.002 | 0.000 | 64.2 | 0.324 |
| 3.2 | 0.000 | 0.033 | 0.000 | 0.000 | 0.030 | 0.000 | 0.000 | 0.000 | 0.000 | 38.1 | 0.19 |
| 3.4 | 0.000 | 0.061 | 0.000 | 0.000 | 0.048 | 0.000 | 0.000 | 0.001 | 0.001 | 41.5 | 0.214 |
| 3.6 | 0.000 | 0.144 | 0.000 | 0.000 | 0.066 | 0.000 | 0.000 | 0.002 | 0.002 | 62.6 | 0.355 |
| 3.8 | 0.000 | 0.353 | 0.000 | 0.000 | 0.044 | 0.000 | 0.001 | 0.005 | 0.004 | 99.5 | 0.633 |
| 4.0 | 0.001 | 0.787 | 0.000 | 0.001 | 0.033 | 0.001 | 0.003 | 0.011 | 0.009 | 153 | 1.06 |
| 4.2 | 0.001 | 1.169 | 0.001 | 0.002 | 0.044 | 0.001 | 0.006 | 0.016 | 0.015 | 205 | 1.51 |
| 4.4 | 0.002 | 1.276 | 0.001 | 0.002 | 0.045 | 0.002 | 0.009 | 0.019 | 0.020 | 232 | 1.81 |
| 4.6 | 0.002 | 1.163 | 0.001 | 0.002 | 0.040 | 0.002 | 0.011 | 0.021 | 0.020 | 232 | 1.94 |
| 4.8 | 0.003 | 0.992 | 0.001 | 0.003 | 0.041 | 0.002 | 0.013 | 0.023 | 0.017 | 219 | 1.98 |
| 5.0 | 0.003 | 0.868 | 0.001 | 0.003 | 0.042 | 0.003 | 0.015 | 0.025 | 0.015 | 206 | 2 |
| 5.2 | 0.003 | 0.767 | 0.001 | 0.003 | 0.040 | 0.003 | 0.016 | 0.028 | 0.014 | 199 | 2.06 |
| 5.4 | 0.003 | 0.713 | 0.001 | 0.004 | 0.038 | 0.003 | 0.017 | 0.036 | 0.013 | 204 | 2.24 |
| 5.6 | 0.003 | 0.741 | 0.001 | 0.006 | 0.036 | 0.004 | 0.023 | 0.050 | 0.012 | 220 | 2.57 |
| 5.8 | 0.003 | 0.773 | 0.001 | 0.008 | 0.038 | 0.005 | 0.028 | 0.061 | 0.013 | 238 | 2.91 |
| 6.0 | 0.003 | 0.755 | 0.002 | 0.008 | 0.041 | 0.006 | 0.028 | 0.067 | 0.012 | 247 | 3.1 |
| 6.2 | 0.003 | 0.693 | 0.003 | 0.008 | 0.042 | 0.007 | 0.024 | 0.072 | 0.010 | 245 | 3.13 |
| 6.4 | 0.003 | 0.625 | 0.004 | 0.008 | 0.042 | 0.009 | 0.019 | 0.079 | 0.008 | 241 | 3.1 |
| 6.6 | 0.003 | 0.582 | 0.004 | 0.007 | 0.046 | 0.013 | 0.013 | 0.086 | 0.006 | 237 | 3.11 |
| 6.8 | 0.003 | 0.553 | 0.005 | 0.006 | 0.055 | 0.018 | 0.011 | 0.087 | 0.005 | 231 | 3.13 |
| 7.0 | 0.003 | 0.474 | 0.006 | 0.005 | 0.053 | 0.018 | 0.010 | 0.077 | 0.004 | 219 | 3.04 |
| 7.2 | 0.003 | 0.424 | 0.006 | 0.004 | 0.038 | 0.015 | 0.009 | 0.083 | 0.003 | 208 | 2.91 |
| 7.4 | 0.003 | 0.394 | 0.006 | 0.004 | 0.025 | 0.013 | 0.006 | 0.095 | 0.002 | 207 | 2.86 |
| 7.6 | 0.003 | 0.428 | 0.007 | 0.004 | 0.024 | 0.017 | 0.005 | 0.113 | 0.002 | 210 | 2.84 |
| 7.8 | 0.003 | 0.412 | 0.008 | 0.003 | 0.026 | 0.013 | 0.004 | 0.120 | 0.001 | 194 | 2.56 |
| 8.0 | 0.002 | 0.262 | 0.008 | 0.002 | 0.017 | 0.006 | 0.002 | 0.081 | 0.001 | 149 | 1.91 |
| 8.2 | 0.001 | 0.149 | 0.005 | 0.001 | 0.008 | 0.003 | 0.001 | 0.051 | 0.000 | 95.9 | 1.18 |
| 8.4 | 0.000 | 0.083 | 0.002 | 0.000 | 0.002 | 0.001 | 0.000 | 0.033 | 0.000 | 52.7 | 0.614 |
| 8.6 | 0.000 | 0.019 | 0.000 | 0.000 | 0.000 | 0.000 | 0.000 | 0.008 | 0.000 | 22.5 | 0.247 |
| 8.8 | 0.000 | 0.001 | 0.000 | 0.000 | 0.000 | 0.000 | 0.000 | 0.000 | 0.000 | 6.47 | 0.068 |
| 23.6 | 0.003 | 0.000 | 0.000 | 0.000 | 0.000 | 0.000 | 0.000 | 0.000 | 0.000 | 53.8 | 1.17 |
| 23.8 | 0.064 | 0.000 | 0.000 | 0.000 | 0.000 | 0.000 | 0.003 | 0.001 | 0.001 | 175 | 3.81 |
| 24.0 | 0.244 | 0.001 | 0.000 | 0.000 | 0.000 | 0.001 | 0.012 | 0.003 | 0.004 | 374 | 8.11 |
| 24.2 | 0.353 | 0.001 | 0.000 | 0.001 | 0.001 | 0.001 | 0.013 | 0.003 | 0.005 | 623 | 13.4 |
| 24.4 | 0.533 | 0.001 | 0.001 | 0.002 | 0.002 | 0.001 | 0.015 | 0.005 | 0.005 | 955 | 20.6 |
| 24.6 | 0.894 | 0.002 | 0.001 | 0.003 | 0.003 | 0.003 | 0.024 | 0.013 | 0.008 | 1340 | 28.8 |
| 24.8 | 1.174 | 0.002 | 0.002 | 0.003 | 0.003 | 0.006 | 0.032 | 0.022 | 0.011 | 1540 | 33 |
| 25.0 | 0.848 | 0.002 | 0.001 | 0.002 | 0.001 | 0.006 | 0.019 | 0.022 | 0.006 | 1430 | 30.6 |
| 25.2 | 0.771 | 0.002 | 0.001 | 0.001 | 0.001 | 0.009 | 0.007 | 0.024 | 0.002 | 1170 | 25.1 |
| 25.4 | 0.542 | 0.001 | 0.001 | 0.001 | 0.001 | 0.007 | 0.008 | 0.013 | 0.003 | 867 | 18.6 |
| 25.6 | 0.310 | 0.001 | 0.001 | 0.000 | 0.000 | 0.003 | 0.008 | 0.006 | 0.003 | 576 | 12.4 |
| 25.8 | 0.191 | 0.001 | 0.000 | 0.000 | 0.000 | 0.001 | 0.002 | 0.007 | 0.001 | 377 | 8.11 |
| 26.0 | 0.180 | 0.001 | 0.000 | 0.000 | 0.000 | 0.003 | 0.001 | 0.006 | 0.001 | 265 | 5.69 |
| 26.2 | 0.110 | 0.001 | 0.000 | 0.000 | 0.000 | 0.003 | 0.001 | 0.002 | 0.000 | 166 | 3.61 |
| 26.4 | 0.019 | 0.000 | 0.000 | 0.000 | 0.000 | 0.001 | 0.000 | 0.000 | 0.000 | 73.7 | 1.61 |
| 26.6 | 0.001 | 0.000 | 0.000 | 0.000 | 0.000 | 0.000 | 0.000 | 0.000 | 0.000 | 20 | 0.439 |

The peaks at 1.5 keV are below. A peak's place in LAK is the energy that has the same share of the electrons above it.

| Phase | Binding energy (eV) | In LAK (eV) | Height (b/eV per atom) | Made of |
| --- | --- | --- | --- | --- |
| F1-1 | 0.4 ± <0.1 | 0.4 | 218 | Mo d 85% |
| F1-1 | 2.5 ± 0.1 | 2.4 | 168 | Co d 86% |
| F1-1 | 4.5 ± 0.1 | 4.4 | 234 | F p 74% |
| F1-1 | 6.1 ± 0.1 | 6.0 | 247 | F p 43%, Mo d 28%, Mo p 13% |
| F1-1 | 24.8 ± 0.5 | 25.3 | 1540 | F s 96% |

### CoMoF6, a competing phase

In r²SCAN+U, on a 7×7×6 mesh, the highest filled level is at 2.4923 eV. The settings and the last cycles are below, and then, as a sample of VASP's projections, those of the highest filled band of spin up at the first k-point. The atoms are 6 F, 1 Co, 1 Mo, in that order.

```
ENCUT = 500
ISMEAR = 0
SIGMA = 0.03
ISPIN = 2
LDAU = True
LDAUL = -1 2 2
LDAUU = 0.0 2.5 1.3
METAGGA = R2SCAN
LORBIT = 1
RWIGS = 0.85 1.26 1.45

       N       E                     dE             d eps       ncg     rms          rms(c)
DAV:  38    -0.783965574990E+02   -0.48436E-04   -0.47978E-04 29986   0.296E-01    0.356E-02
DAV:  39    -0.783965604500E+02   -0.29510E-05   -0.71706E-05 24490   0.208E-01
   1 F= -.78396560E+02 E0= -.78396560E+02  d E =-.719202E-12  mag=     4.9993

band    39 # energy    2.49229994 # occ.  1.00000000
ion      s     py     pz     px    dxy    dyz    dz2    dxz  x2-y2  fy3x2   fxyz   fyz2    fz3   fxz2   fzx2    fx3    tot
    1  0.000  0.003  0.002  0.001  0.000  0.000  0.000  0.000  0.000  0.000  0.000  0.000  0.000  0.000  0.000  0.000  0.006
    2  0.000  0.033  0.014  0.008  0.000  0.000  0.000  0.000  0.000  0.000  0.000  0.000  0.000  0.000  0.000  0.000  0.057
    3  0.000  0.006  0.001  0.048  0.000  0.000  0.000  0.000  0.000  0.000  0.000  0.000  0.000  0.000  0.000  0.000  0.056
    4  0.000  0.033  0.014  0.008  0.000  0.000  0.000  0.000  0.000  0.000  0.000  0.000  0.000  0.000  0.000  0.000  0.057
    5  0.000  0.003  0.002  0.001  0.000  0.000  0.000  0.000  0.000  0.000  0.000  0.000  0.000  0.000  0.000  0.000  0.006
    6  0.000  0.006  0.001  0.048  0.000  0.000  0.000  0.000  0.000  0.000  0.000  0.000  0.000  0.000  0.000  0.000  0.056
    7  0.000  0.000  0.000  0.000  0.023  0.000  0.003  0.055  0.000  0.000  0.000  0.000  0.000  0.000  0.000  0.000  0.081
    8  0.000  0.000  0.000  0.000  0.165  0.091  0.051  0.095  0.205  0.000  0.000  0.000  0.000  0.000  0.000  0.000  0.608
tot    0.000  0.085  0.035  0.114  0.189  0.091  0.055  0.150  0.206  0.000  0.000  0.000  0.000  0.000  0.000  0.000  0.928
```

In LAK+U, on a 7×7×6 mesh, the highest filled level is at 2.3570 eV. The settings and the last cycles are below, and then, as a sample of VASP's projections, those of the highest filled band of spin up at the first k-point. The atoms are 6 F, 1 Co, 1 Mo, in that order.

```
ENCUT = 500
ISMEAR = 0
SIGMA = 0.03
ISPIN = 2
LDAU = True
LDAUL = -1 2 2
LDAUU = 0.0 2.5 1.3
METAGGA = LAK
LORBIT = 1
RWIGS = 0.85 1.26 1.45

       N       E                     dE             d eps       ncg     rms          rms(c)
DAV:   4    -0.898857982452E+01   -0.94584E-06   -0.12182E-06 15011   0.207E-02    0.596E-03
DAV:   5    -0.898858003593E+01   -0.21141E-06   -0.78120E-07 14633   0.174E-02
   1 F= -.89885800E+01 E0= -.89885800E+01  d E =-.544483E-76  mag=     5.0000

band    39 # energy    2.35704895 # occ.  1.00000000
ion      s     py     pz     px    dxy    dyz    dz2    dxz  x2-y2  fy3x2   fxyz   fyz2    fz3   fxz2   fzx2    fx3    tot
    1  0.000  0.017  0.005  0.008  0.000  0.000  0.000  0.000  0.000  0.000  0.000  0.000  0.000  0.000  0.000  0.000  0.031
    2  0.000  0.016  0.007  0.003  0.000  0.000  0.000  0.000  0.000  0.000  0.000  0.000  0.000  0.000  0.000  0.000  0.026
    3  0.000  0.021  0.002  0.042  0.000  0.000  0.000  0.000  0.000  0.000  0.000  0.000  0.000  0.000  0.000  0.000  0.066
    4  0.000  0.016  0.007  0.003  0.000  0.000  0.000  0.000  0.000  0.000  0.000  0.000  0.000  0.000  0.000  0.000  0.026
    5  0.000  0.017  0.005  0.008  0.000  0.000  0.000  0.000  0.000  0.000  0.000  0.000  0.000  0.000  0.000  0.000  0.031
    6  0.000  0.021  0.002  0.042  0.000  0.000  0.000  0.000  0.000  0.000  0.000  0.000  0.000  0.000  0.000  0.000  0.066
    7  0.000  0.000  0.000  0.000  0.020  0.006  0.001  0.053  0.004  0.000  0.000  0.000  0.000  0.000  0.000  0.000  0.085
    8  0.000  0.000  0.000  0.000  0.060  0.031  0.005  0.163  0.338  0.000  0.000  0.000  0.000  0.000  0.000  0.000  0.596
tot    0.001  0.108  0.030  0.105  0.080  0.037  0.007  0.216  0.343  0.000  0.000  0.000  0.000  0.000  0.000  0.000  0.927
```

The filled states of r²SCAN+U, per eV and atom, summed from VASP's projections with a Gaussian of standard deviation 0.15 eV, and the two spectra in barns per eV and atom, are below. Rows with next to no filled states are left out.

| Binding energy (eV) | F s | F p | Co s | Co p | Co d | Mo s | Mo p | Mo d | Mo f | At 1.5 keV | At 6 keV |
| --- | --- | --- | --- | --- | --- | --- | --- | --- | --- | --- | --- |
| -0.4 | 0.000 | 0.000 | 0.000 | 0.000 | 0.000 | 0.000 | 0.000 | 0.000 | 0.000 | 16.3 | 0.146 |
| -0.2 | 0.000 | 0.006 | 0.000 | 0.000 | 0.001 | 0.000 | 0.000 | 0.016 | 0.000 | 71.3 | 0.64 |
| 0.0 | 0.000 | 0.052 | 0.000 | 0.000 | 0.008 | 0.000 | 0.000 | 0.153 | 0.000 | 181 | 1.62 |
| 0.2 | 0.000 | 0.121 | 0.001 | 0.001 | 0.015 | 0.000 | 0.000 | 0.372 | 0.000 | 276 | 2.42 |
| 0.4 | 0.000 | 0.079 | 0.001 | 0.001 | 0.048 | 0.000 | 0.000 | 0.247 | 0.000 | 283 | 2.26 |
| 0.6 | 0.000 | 0.035 | 0.000 | 0.000 | 0.306 | 0.000 | 0.000 | 0.046 | 0.000 | 249 | 1.59 |
| 0.8 | 0.000 | 0.035 | 0.000 | 0.000 | 0.516 | 0.000 | 0.000 | 0.007 | 0.001 | 207 | 1.05 |
| 1.0 | 0.000 | 0.013 | 0.000 | 0.000 | 0.214 | 0.000 | 0.000 | 0.003 | 0.000 | 130 | 0.589 |
| 1.2 | 0.000 | 0.001 | 0.000 | 0.000 | 0.021 | 0.000 | 0.000 | 0.000 | 0.000 | 50.5 | 0.223 |
| 1.4 | 0.000 | 0.000 | 0.000 | 0.000 | 0.000 | 0.000 | 0.000 | 0.000 | 0.000 | 14.7 | 0.069 |
| 1.6 | 0.000 | 0.002 | 0.000 | 0.000 | 0.004 | 0.000 | 0.000 | 0.000 | 0.000 | 20.6 | 0.114 |
| 1.8 | 0.000 | 0.022 | 0.000 | 0.000 | 0.053 | 0.000 | 0.001 | 0.001 | 0.000 | 66.7 | 0.364 |
| 2.0 | 0.001 | 0.079 | 0.000 | 0.000 | 0.230 | 0.001 | 0.002 | 0.007 | 0.001 | 151 | 0.799 |
| 2.2 | 0.002 | 0.112 | 0.000 | 0.000 | 0.475 | 0.001 | 0.002 | 0.013 | 0.002 | 233 | 1.21 |
| 2.4 | 0.002 | 0.109 | 0.000 | 0.000 | 0.524 | 0.001 | 0.002 | 0.016 | 0.002 | 250 | 1.31 |
| 2.6 | 0.002 | 0.090 | 0.000 | 0.000 | 0.309 | 0.001 | 0.002 | 0.016 | 0.002 | 192 | 1.04 |
| 2.8 | 0.001 | 0.050 | 0.000 | 0.000 | 0.126 | 0.000 | 0.001 | 0.011 | 0.001 | 110 | 0.621 |
| 3.0 | 0.001 | 0.018 | 0.000 | 0.000 | 0.044 | 0.000 | 0.000 | 0.006 | 0.000 | 51 | 0.299 |
| 3.2 | 0.000 | 0.006 | 0.000 | 0.000 | 0.011 | 0.000 | 0.000 | 0.002 | 0.000 | 28.9 | 0.166 |
| 3.4 | 0.000 | 0.040 | 0.000 | 0.000 | 0.028 | 0.000 | 0.000 | 0.001 | 0.000 | 44.1 | 0.245 |
| 3.6 | 0.000 | 0.219 | 0.000 | 0.000 | 0.098 | 0.000 | 0.001 | 0.004 | 0.002 | 87 | 0.504 |
| 3.8 | 0.001 | 0.540 | 0.000 | 0.001 | 0.101 | 0.000 | 0.001 | 0.006 | 0.004 | 137 | 0.857 |
| 4.0 | 0.001 | 0.909 | 0.001 | 0.002 | 0.048 | 0.001 | 0.003 | 0.007 | 0.008 | 184 | 1.26 |
| 4.2 | 0.002 | 1.296 | 0.001 | 0.003 | 0.047 | 0.002 | 0.006 | 0.011 | 0.015 | 227 | 1.65 |
| 4.4 | 0.003 | 1.360 | 0.001 | 0.003 | 0.066 | 0.002 | 0.008 | 0.014 | 0.019 | 247 | 1.87 |
| 4.6 | 0.003 | 1.152 | 0.001 | 0.003 | 0.069 | 0.002 | 0.009 | 0.015 | 0.018 | 238 | 1.89 |
| 4.8 | 0.003 | 0.936 | 0.001 | 0.003 | 0.062 | 0.002 | 0.011 | 0.018 | 0.016 | 214 | 1.8 |
| 5.0 | 0.003 | 0.766 | 0.001 | 0.003 | 0.057 | 0.001 | 0.011 | 0.020 | 0.014 | 195 | 1.73 |
| 5.2 | 0.002 | 0.668 | 0.001 | 0.004 | 0.061 | 0.001 | 0.012 | 0.025 | 0.012 | 189 | 1.8 |
| 5.4 | 0.002 | 0.650 | 0.001 | 0.006 | 0.066 | 0.001 | 0.017 | 0.032 | 0.011 | 197 | 2.05 |
| 5.6 | 0.002 | 0.666 | 0.001 | 0.009 | 0.065 | 0.002 | 0.024 | 0.036 | 0.011 | 213 | 2.43 |
| 5.8 | 0.002 | 0.708 | 0.002 | 0.012 | 0.056 | 0.003 | 0.029 | 0.045 | 0.011 | 233 | 2.85 |
| 6.0 | 0.003 | 0.760 | 0.003 | 0.014 | 0.053 | 0.005 | 0.030 | 0.061 | 0.010 | 250 | 3.15 |
| 6.2 | 0.003 | 0.721 | 0.004 | 0.013 | 0.052 | 0.007 | 0.024 | 0.073 | 0.008 | 257 | 3.28 |
| 6.4 | 0.003 | 0.652 | 0.006 | 0.011 | 0.057 | 0.010 | 0.017 | 0.079 | 0.007 | 255 | 3.33 |
| 6.6 | 0.003 | 0.619 | 0.008 | 0.009 | 0.069 | 0.017 | 0.013 | 0.079 | 0.005 | 247 | 3.33 |
| 6.8 | 0.003 | 0.536 | 0.009 | 0.007 | 0.072 | 0.017 | 0.010 | 0.074 | 0.004 | 231 | 3.19 |
| 7.0 | 0.002 | 0.425 | 0.008 | 0.005 | 0.063 | 0.016 | 0.006 | 0.070 | 0.002 | 212 | 2.99 |
| 7.2 | 0.003 | 0.405 | 0.007 | 0.006 | 0.053 | 0.022 | 0.003 | 0.075 | 0.001 | 200 | 2.84 |
| 7.4 | 0.002 | 0.368 | 0.008 | 0.006 | 0.045 | 0.017 | 0.001 | 0.083 | 0.001 | 191 | 2.65 |
| 7.6 | 0.002 | 0.337 | 0.011 | 0.005 | 0.041 | 0.008 | 0.001 | 0.093 | 0.000 | 177 | 2.31 |
| 7.8 | 0.001 | 0.269 | 0.012 | 0.003 | 0.029 | 0.003 | 0.001 | 0.083 | 0.000 | 150 | 1.86 |
| 8.0 | 0.001 | 0.187 | 0.009 | 0.002 | 0.023 | 0.001 | 0.000 | 0.063 | 0.000 | 110 | 1.32 |
| 8.2 | 0.000 | 0.097 | 0.005 | 0.001 | 0.013 | 0.001 | 0.000 | 0.034 | 0.000 | 65.7 | 0.783 |
| 8.4 | 0.000 | 0.026 | 0.002 | 0.000 | 0.003 | 0.000 | 0.000 | 0.009 | 0.000 | 29.1 | 0.35 |
| 8.6 | 0.000 | 0.002 | 0.000 | 0.000 | 0.000 | 0.000 | 0.000 | 0.001 | 0.000 | 8.81 | 0.108 |
| 23.8 | 0.014 | 0.000 | 0.000 | 0.000 | 0.000 | 0.000 | 0.000 | 0.000 | 0.000 | 115 | 2.48 |
| 24.0 | 0.152 | 0.000 | 0.000 | 0.001 | 0.001 | 0.000 | 0.005 | 0.000 | 0.002 | 353 | 7.61 |
| 24.2 | 0.432 | 0.001 | 0.001 | 0.002 | 0.002 | 0.000 | 0.013 | 0.001 | 0.004 | 766 | 16.5 |
| 24.4 | 0.811 | 0.001 | 0.001 | 0.003 | 0.004 | 0.002 | 0.021 | 0.007 | 0.007 | 1270 | 27.4 |
| 24.6 | 1.246 | 0.002 | 0.002 | 0.004 | 0.005 | 0.003 | 0.034 | 0.013 | 0.012 | 1640 | 35.2 |
| 24.8 | 1.104 | 0.002 | 0.002 | 0.004 | 0.003 | 0.003 | 0.032 | 0.012 | 0.011 | 1650 | 35.5 |
| 25.0 | 0.831 | 0.002 | 0.002 | 0.002 | 0.002 | 0.006 | 0.013 | 0.022 | 0.005 | 1460 | 31.2 |
| 25.2 | 0.874 | 0.003 | 0.002 | 0.002 | 0.002 | 0.012 | 0.002 | 0.031 | 0.001 | 1200 | 25.6 |
| 25.4 | 0.532 | 0.002 | 0.002 | 0.001 | 0.001 | 0.010 | 0.001 | 0.016 | 0.000 | 804 | 17.2 |
| 25.6 | 0.122 | 0.000 | 0.001 | 0.000 | 0.000 | 0.003 | 0.000 | 0.003 | 0.000 | 374 | 8.06 |
| 25.8 | 0.008 | 0.000 | 0.000 | 0.000 | 0.000 | 0.000 | 0.000 | 0.000 | 0.000 | 110 | 2.38 |

The peaks at 1.5 keV are below. A peak's place in LAK is the energy that has the same share of the electrons above it.

| Phase | Binding energy (eV) | In LAK (eV) | Height (b/eV per atom) | Made of |
| --- | --- | --- | --- | --- |
| CoMoF6 | 0.3 ± 0.1 | 0.2 | 290 | Mo d 82%, Co d 13% |
| CoMoF6 | 2.3 ± <0.1 | 2.3 | 252 | Co d 86% |
| CoMoF6 | 4.4 ± 0.2 | 4.2 | 247 | F p 74%, Co d 13% |
| CoMoF6 | 6.2 ± 0.2 | 6.0 | 257 | F p 41%, Mo d 27%, Mo p 11%, Co d 11% |
| CoMoF6 | 24.7 ± 0.5 | 25.2 | 1690 | F s 97% |

### MoF4, a competing phase

In r²SCAN+U, on a 4×4×4 mesh, the highest filled level is at 2.6059 eV. The settings and the last cycles are below, and then, as a sample of VASP's projections, those of the highest filled band of spin up at the first k-point. The atoms are 32 F, 8 Mo, in that order.

```
ENCUT = 500
ISMEAR = 0
SIGMA = 0.03
ISPIN = 2
LDAU = True
LDAUL = -1 2
LDAUU = 0.0 1.3
METAGGA = R2SCAN
LORBIT = 1
RWIGS = 0.85 1.45

       N       E                     dE             d eps       ncg     rms          rms(c)
DAV:  17    -0.413159369507E+03    0.11907E-03   -0.12994E-04 16710   0.579E-02    0.419E-02
DAV:  18    -0.413159358121E+03    0.11386E-04   -0.81944E-05 13300   0.324E-02
   1 F= -.41315936E+03 E0= -.41315936E+03  d E =-.694724E-25  mag=    16.0000

band   176 # energy    2.56091852 # occ.  1.00000000
ion      s     py     pz     px    dxy    dyz    dz2    dxz  x2-y2  fy3x2   fxyz   fyz2    fz3   fxz2   fzx2    fx3    tot
    1  0.000  0.000  0.004  0.001  0.000  0.000  0.000  0.000  0.000  0.000  0.000  0.000  0.000  0.000  0.000  0.000  0.005
    2  0.000  0.000  0.003  0.000  0.000  0.000  0.000  0.000  0.000  0.000  0.000  0.000  0.000  0.000  0.000  0.000  0.003
    3  0.000  0.000  0.003  0.000  0.000  0.000  0.000  0.000  0.000  0.000  0.000  0.000  0.000  0.000  0.000  0.000  0.003
    4  0.000  0.000  0.000  0.002  0.000  0.000  0.000  0.000  0.000  0.000  0.000  0.000  0.000  0.000  0.000  0.000  0.002
    5  0.000  0.000  0.000  0.002  0.000  0.000  0.000  0.000  0.000  0.000  0.000  0.000  0.000  0.000  0.000  0.000  0.002
    6  0.000  0.000  0.001  0.000  0.000  0.000  0.000  0.000  0.000  0.000  0.000  0.000  0.000  0.000  0.000  0.000  0.001
    7  0.000  0.002  0.004  0.001  0.000  0.000  0.000  0.000  0.000  0.000  0.000  0.000  0.000  0.000  0.000  0.000  0.007
    8  0.000  0.000  0.000  0.002  0.000  0.000  0.000  0.000  0.000  0.000  0.000  0.000  0.000  0.000  0.000  0.000  0.002
    9  0.000  0.002  0.004  0.001  0.000  0.000  0.000  0.000  0.000  0.000  0.000  0.000  0.000  0.000  0.000  0.000  0.007
   10  0.000  0.000  0.004  0.001  0.000  0.000  0.000  0.000  0.000  0.000  0.000  0.000  0.000  0.000  0.000  0.000  0.005
   11  0.000  0.000  0.001  0.000  0.000  0.000  0.000  0.000  0.000  0.000  0.000  0.000  0.000  0.000  0.000  0.000  0.001
   12  0.000  0.000  0.000  0.021  0.000  0.000  0.000  0.000  0.000  0.000  0.000  0.000  0.000  0.000  0.000  0.000  0.022
   13  0.000  0.004  0.012  0.000  0.000  0.000  0.000  0.000  0.000  0.000  0.000  0.000  0.000  0.000  0.000  0.000  0.016
   14  0.000  0.004  0.012  0.000  0.000  0.000  0.000  0.000  0.000  0.000  0.000  0.000  0.000  0.000  0.000  0.000  0.016
   15  0.000  0.000  0.001  0.000  0.000  0.000  0.000  0.000  0.000  0.000  0.000  0.000  0.000  0.000  0.000  0.000  0.001
   16  0.000  0.000  0.002  0.024  0.000  0.000  0.000  0.000  0.000  0.000  0.000  0.000  0.000  0.000  0.000  0.000  0.026
   17  0.000  0.000  0.000  0.021  0.000  0.000  0.000  0.000  0.000  0.000  0.000  0.000  0.000  0.000  0.000  0.000  0.022
   18  0.000  0.000  0.001  0.000  0.000  0.000  0.000  0.000  0.000  0.000  0.000  0.000  0.000  0.000  0.000  0.000  0.001
   19  0.000  0.000  0.004  0.001  0.000  0.000  0.000  0.000  0.000  0.000  0.000  0.000  0.000  0.000  0.000  0.000  0.005
   20  0.000  0.000  0.003  0.000  0.000  0.000  0.000  0.000  0.000  0.000  0.000  0.000  0.000  0.000  0.000  0.000  0.003
   21  0.000  0.000  0.003  0.000  0.000  0.000  0.000  0.000  0.000  0.000  0.000  0.000  0.000  0.000  0.000  0.000  0.003
   22  0.000  0.004  0.012  0.000  0.000  0.000  0.000  0.000  0.000  0.000  0.000  0.000  0.000  0.000  0.000  0.000  0.016
   23  0.000  0.000  0.001  0.000  0.000  0.000  0.000  0.000  0.000  0.000  0.000  0.000  0.000  0.000  0.000  0.000  0.001
   24  0.000  0.000  0.001  0.000  0.000  0.000  0.000  0.000  0.000  0.000  0.000  0.000  0.000  0.000  0.000  0.000  0.001
   25  0.000  0.000  0.001  0.000  0.000  0.000  0.000  0.000  0.000  0.000  0.000  0.000  0.000  0.000  0.000  0.000  0.001
   26  0.000  0.000  0.002  0.024  0.000  0.000  0.000  0.000  0.000  0.000  0.000  0.000  0.000  0.000  0.000  0.000  0.026
   27  0.000  0.000  0.000  0.002  0.000  0.000  0.000  0.000  0.000  0.000  0.000  0.000  0.000  0.000  0.000  0.000  0.002
   28  0.000  0.000  0.004  0.001  0.000  0.000  0.000  0.000  0.000  0.000  0.000  0.000  0.000  0.000  0.000  0.000  0.005
   29  0.000  0.004  0.012  0.000  0.000  0.000  0.000  0.000  0.000  0.000  0.000  0.000  0.000  0.000  0.000  0.000  0.016
   30  0.000  0.002  0.004  0.001  0.000  0.000  0.000  0.000  0.000  0.000  0.000  0.000  0.000  0.000  0.000  0.000  0.007
   31  0.000  0.000  0.001  0.000  0.000  0.000  0.000  0.000  0.000  0.000  0.000  0.000  0.000  0.000  0.000  0.000  0.001
   32  0.000  0.002  0.004  0.001  0.000  0.000  0.000  0.000  0.000  0.000  0.000  0.000  0.000  0.000  0.000  0.000  0.007
   33  0.000  0.000  0.000  0.000  0.020  0.000  0.024  0.102  0.004  0.000  0.000  0.000  0.000  0.000  0.000  0.000  0.151
   34  0.000  0.000  0.000  0.000  0.001  0.000  0.004  0.015  0.000  0.000  0.000  0.000  0.000  0.000  0.000  0.000  0.020
   35  0.000  0.000  0.000  0.000  0.001  0.000  0.004  0.015  0.000  0.000  0.000  0.000  0.000  0.000  0.000  0.000  0.020
   36  0.000  0.000  0.000  0.000  0.001  0.000  0.004  0.015  0.000  0.000  0.000  0.000  0.000  0.000  0.000  0.000  0.020
   37  0.000  0.000  0.000  0.000  0.001  0.000  0.004  0.015  0.000  0.000  0.000  0.000  0.000  0.000  0.000  0.000  0.020
   38  0.000  0.000  0.000  0.000  0.020  0.000  0.024  0.102  0.004  0.000  0.000  0.000  0.000  0.000  0.000  0.000  0.151
   39  0.000  0.000  0.000  0.000  0.020  0.000  0.024  0.102  0.004  0.000  0.000  0.000  0.000  0.000  0.000  0.000  0.151
   40  0.000  0.000  0.000  0.000  0.020  0.000  0.024  0.102  0.004  0.000  0.000  0.000  0.000  0.000  0.000  0.000  0.151
tot    0.000  0.024  0.103  0.106  0.087  0.002  0.111  0.469  0.017  0.000  0.001  0.000  0.000  0.000  0.001  0.000  0.922
```

In LAK+U, on a 4×4×4 mesh, the highest filled level is at 2.4678 eV. The settings and the last cycles are below, and then, as a sample of VASP's projections, those of the highest filled band of spin up at the first k-point. The atoms are 32 F, 8 Mo, in that order.

```
ENCUT = 500
ISMEAR = 0
SIGMA = 0.03
ISPIN = 2
LDAU = True
LDAUL = -1 2
LDAUU = 0.0 1.3
METAGGA = LAK
LORBIT = 1
RWIGS = 0.85 1.45

       N       E                     dE             d eps       ncg     rms          rms(c)
DAV:  17    -0.307930615226E+02   -0.17145E-03   -0.58781E-04 28880   0.115E-01    0.720E-02
DAV:  18    -0.307930376517E+02    0.23871E-04   -0.96529E-05 16040   0.634E-02
   1 F= -.30793038E+02 E0= -.30793038E+02  d E =-.112987E-24  mag=    16.0000

band   176 # energy    2.42197755 # occ.  1.00000000
ion      s     py     pz     px    dxy    dyz    dz2    dxz  x2-y2  fy3x2   fxyz   fyz2    fz3   fxz2   fzx2    fx3    tot
    1  0.000  0.000  0.004  0.001  0.000  0.000  0.000  0.000  0.000  0.000  0.000  0.000  0.000  0.000  0.000  0.000  0.005
    2  0.000  0.000  0.002  0.000  0.000  0.000  0.000  0.000  0.000  0.000  0.000  0.000  0.000  0.000  0.000  0.000  0.003
    3  0.000  0.000  0.002  0.000  0.000  0.000  0.000  0.000  0.000  0.000  0.000  0.000  0.000  0.000  0.000  0.000  0.003
    4  0.000  0.000  0.000  0.001  0.000  0.000  0.000  0.000  0.000  0.000  0.000  0.000  0.000  0.000  0.000  0.000  0.001
    5  0.000  0.000  0.000  0.001  0.000  0.000  0.000  0.000  0.000  0.000  0.000  0.000  0.000  0.000  0.000  0.000  0.001
    6  0.000  0.000  0.000  0.000  0.000  0.000  0.000  0.000  0.000  0.000  0.000  0.000  0.000  0.000  0.000  0.000  0.001
    7  0.000  0.002  0.005  0.001  0.000  0.000  0.000  0.000  0.000  0.000  0.000  0.000  0.000  0.000  0.000  0.000  0.007
    8  0.000  0.000  0.000  0.001  0.000  0.000  0.000  0.000  0.000  0.000  0.000  0.000  0.000  0.000  0.000  0.000  0.001
    9  0.000  0.002  0.005  0.001  0.000  0.000  0.000  0.000  0.000  0.000  0.000  0.000  0.000  0.000  0.000  0.000  0.007
   10  0.000  0.000  0.004  0.001  0.000  0.000  0.000  0.000  0.000  0.000  0.000  0.000  0.000  0.000  0.000  0.000  0.005
   11  0.000  0.000  0.001  0.000  0.000  0.000  0.000  0.000  0.000  0.000  0.000  0.000  0.000  0.000  0.000  0.000  0.001
   12  0.000  0.000  0.000  0.022  0.000  0.000  0.000  0.000  0.000  0.000  0.000  0.000  0.000  0.000  0.000  0.000  0.022
   13  0.000  0.004  0.013  0.000  0.000  0.000  0.000  0.000  0.000  0.000  0.000  0.000  0.000  0.000  0.000  0.000  0.017
   14  0.000  0.004  0.013  0.000  0.000  0.000  0.000  0.000  0.000  0.000  0.000  0.000  0.000  0.000  0.000  0.000  0.017
   15  0.000  0.000  0.001  0.000  0.000  0.000  0.000  0.000  0.000  0.000  0.000  0.000  0.000  0.000  0.000  0.000  0.001
   16  0.000  0.000  0.002  0.025  0.000  0.000  0.000  0.000  0.000  0.000  0.000  0.000  0.000  0.000  0.000  0.000  0.027
   17  0.000  0.000  0.000  0.022  0.000  0.000  0.000  0.000  0.000  0.000  0.000  0.000  0.000  0.000  0.000  0.000  0.022
   18  0.000  0.000  0.000  0.000  0.000  0.000  0.000  0.000  0.000  0.000  0.000  0.000  0.000  0.000  0.000  0.000  0.001
   19  0.000  0.000  0.004  0.001  0.000  0.000  0.000  0.000  0.000  0.000  0.000  0.000  0.000  0.000  0.000  0.000  0.005
   20  0.000  0.000  0.002  0.000  0.000  0.000  0.000  0.000  0.000  0.000  0.000  0.000  0.000  0.000  0.000  0.000  0.003
   21  0.000  0.000  0.002  0.000  0.000  0.000  0.000  0.000  0.000  0.000  0.000  0.000  0.000  0.000  0.000  0.000  0.003
   22  0.000  0.004  0.013  0.000  0.000  0.000  0.000  0.000  0.000  0.000  0.000  0.000  0.000  0.000  0.000  0.000  0.017
   23  0.000  0.000  0.000  0.000  0.000  0.000  0.000  0.000  0.000  0.000  0.000  0.000  0.000  0.000  0.000  0.000  0.001
   24  0.000  0.000  0.001  0.000  0.000  0.000  0.000  0.000  0.000  0.000  0.000  0.000  0.000  0.000  0.000  0.000  0.001
   25  0.000  0.000  0.000  0.000  0.000  0.000  0.000  0.000  0.000  0.000  0.000  0.000  0.000  0.000  0.000  0.000  0.001
   26  0.000  0.000  0.002  0.025  0.000  0.000  0.000  0.000  0.000  0.000  0.000  0.000  0.000  0.000  0.000  0.000  0.027
   27  0.000  0.000  0.000  0.001  0.000  0.000  0.000  0.000  0.000  0.000  0.000  0.000  0.000  0.000  0.000  0.000  0.001
   28  0.000  0.000  0.004  0.001  0.000  0.000  0.000  0.000  0.000  0.000  0.000  0.000  0.000  0.000  0.000  0.000  0.005
   29  0.000  0.004  0.013  0.000  0.000  0.000  0.000  0.000  0.000  0.000  0.000  0.000  0.000  0.000  0.000  0.000  0.017
   30  0.000  0.002  0.005  0.001  0.000  0.000  0.000  0.000  0.000  0.000  0.000  0.000  0.000  0.000  0.000  0.000  0.007
   31  0.000  0.000  0.001  0.000  0.000  0.000  0.000  0.000  0.000  0.000  0.000  0.000  0.000  0.000  0.000  0.000  0.001
   32  0.000  0.002  0.005  0.001  0.000  0.000  0.000  0.000  0.000  0.000  0.000  0.000  0.000  0.000  0.000  0.000  0.007
   33  0.000  0.000  0.000  0.000  0.021  0.000  0.024  0.104  0.004  0.000  0.000  0.000  0.000  0.000  0.000  0.000  0.154
   34  0.000  0.000  0.000  0.000  0.001  0.000  0.003  0.012  0.000  0.000  0.000  0.000  0.000  0.000  0.000  0.000  0.016
   35  0.000  0.000  0.000  0.000  0.001  0.000  0.003  0.012  0.000  0.000  0.000  0.000  0.000  0.000  0.000  0.000  0.016
   36  0.000  0.000  0.000  0.000  0.001  0.000  0.003  0.012  0.000  0.000  0.000  0.000  0.000  0.000  0.000  0.000  0.016
   37  0.000  0.000  0.000  0.000  0.001  0.000  0.003  0.012  0.000  0.000  0.000  0.000  0.000  0.000  0.000  0.000  0.016
   38  0.000  0.000  0.000  0.000  0.021  0.000  0.024  0.104  0.004  0.000  0.000  0.000  0.000  0.000  0.000  0.000  0.154
   39  0.000  0.000  0.000  0.000  0.021  0.000  0.024  0.104  0.004  0.000  0.000  0.000  0.000  0.000  0.000  0.000  0.154
   40  0.000  0.000  0.000  0.000  0.021  0.000  0.024  0.104  0.004  0.000  0.000  0.000  0.000  0.000  0.000  0.000  0.154
tot    0.000  0.025  0.105  0.107  0.087  0.003  0.110  0.464  0.017  0.000  0.001  0.000  0.000  0.000  0.001  0.000  0.921
```

The filled states of r²SCAN+U, per eV and atom, summed from VASP's projections with a Gaussian of standard deviation 0.15 eV, and the two spectra in barns per eV and atom, are below. Rows with next to no filled states are left out.

| Binding energy (eV) | F s | F p | Mo s | Mo p | Mo d | Mo f | At 1.5 keV | At 6 keV |
| --- | --- | --- | --- | --- | --- | --- | --- | --- |
| -0.2 | 0.000 | 0.004 | 0.000 | 0.000 | 0.011 | 0.000 | 40 | 0.364 |
| 0.0 | 0.000 | 0.028 | 0.000 | 0.000 | 0.081 | 0.000 | 110 | 1.01 |
| 0.2 | 0.000 | 0.074 | 0.000 | 0.000 | 0.222 | 0.001 | 202 | 1.85 |
| 0.4 | 0.000 | 0.093 | 0.001 | 0.001 | 0.286 | 0.001 | 265 | 2.43 |
| 0.6 | 0.000 | 0.090 | 0.001 | 0.001 | 0.290 | 0.001 | 276 | 2.53 |
| 0.8 | 0.000 | 0.072 | 0.000 | 0.001 | 0.249 | 0.001 | 238 | 2.18 |
| 1.0 | 0.000 | 0.046 | 0.000 | 0.000 | 0.172 | 0.001 | 165 | 1.51 |
| 1.2 | 0.000 | 0.015 | 0.000 | 0.000 | 0.057 | 0.000 | 83.8 | 0.768 |
| 1.4 | 0.000 | 0.001 | 0.000 | 0.000 | 0.005 | 0.000 | 28.2 | 0.258 |
| 3.6 | 0.000 | 0.009 | 0.000 | 0.000 | 0.000 | 0.000 | 15.9 | 0.111 |
| 3.8 | 0.000 | 0.161 | 0.000 | 0.001 | 0.003 | 0.003 | 54.1 | 0.382 |
| 4.0 | 0.000 | 0.708 | 0.000 | 0.003 | 0.014 | 0.012 | 117 | 0.835 |
| 4.2 | 0.001 | 1.112 | 0.001 | 0.005 | 0.024 | 0.018 | 175 | 1.29 |
| 4.4 | 0.001 | 1.148 | 0.001 | 0.007 | 0.031 | 0.019 | 212 | 1.7 |
| 4.6 | 0.002 | 1.181 | 0.003 | 0.011 | 0.042 | 0.024 | 243 | 2.19 |
| 4.8 | 0.003 | 1.301 | 0.005 | 0.022 | 0.053 | 0.031 | 274 | 2.83 |
| 5.0 | 0.004 | 1.318 | 0.007 | 0.033 | 0.060 | 0.033 | 292 | 3.38 |
| 5.2 | 0.005 | 1.171 | 0.008 | 0.039 | 0.061 | 0.029 | 289 | 3.64 |
| 5.4 | 0.005 | 0.984 | 0.009 | 0.037 | 0.061 | 0.023 | 273 | 3.65 |
| 5.6 | 0.005 | 0.811 | 0.012 | 0.029 | 0.071 | 0.018 | 262 | 3.64 |
| 5.8 | 0.006 | 0.776 | 0.015 | 0.028 | 0.094 | 0.016 | 264 | 3.72 |
| 6.0 | 0.007 | 0.759 | 0.016 | 0.028 | 0.107 | 0.014 | 269 | 3.75 |
| 6.2 | 0.006 | 0.682 | 0.012 | 0.025 | 0.112 | 0.012 | 266 | 3.59 |
| 6.4 | 0.005 | 0.658 | 0.010 | 0.022 | 0.125 | 0.010 | 255 | 3.27 |
| 6.6 | 0.005 | 0.573 | 0.008 | 0.017 | 0.121 | 0.007 | 234 | 2.85 |
| 6.8 | 0.003 | 0.464 | 0.006 | 0.010 | 0.109 | 0.005 | 207 | 2.43 |
| 7.0 | 0.003 | 0.425 | 0.007 | 0.009 | 0.100 | 0.004 | 182 | 2.15 |
| 7.2 | 0.002 | 0.361 | 0.009 | 0.008 | 0.085 | 0.003 | 163 | 2.05 |
| 7.4 | 0.001 | 0.308 | 0.012 | 0.006 | 0.077 | 0.002 | 158 | 2.17 |
| 7.6 | 0.002 | 0.334 | 0.020 | 0.007 | 0.083 | 0.002 | 178 | 2.59 |
| 7.8 | 0.003 | 0.434 | 0.024 | 0.009 | 0.124 | 0.002 | 213 | 3.04 |
| 8.0 | 0.004 | 0.493 | 0.021 | 0.009 | 0.165 | 0.002 | 227 | 3.05 |
| 8.2 | 0.003 | 0.378 | 0.012 | 0.007 | 0.140 | 0.002 | 184 | 2.35 |
| 8.4 | 0.001 | 0.134 | 0.004 | 0.002 | 0.052 | 0.001 | 103 | 1.27 |
| 8.6 | 0.000 | 0.014 | 0.000 | 0.000 | 0.006 | 0.000 | 37 | 0.445 |
| 23.8 | 0.000 | 0.000 | 0.000 | 0.000 | 0.000 | 0.000 | 54.2 | 1.18 |
| 24.0 | 0.027 | 0.000 | 0.000 | 0.002 | 0.001 | 0.000 | 271 | 5.9 |
| 24.2 | 0.336 | 0.001 | 0.002 | 0.018 | 0.010 | 0.006 | 797 | 17.3 |
| 24.4 | 1.124 | 0.005 | 0.010 | 0.056 | 0.035 | 0.020 | 1400 | 30.4 |
| 24.6 | 1.228 | 0.006 | 0.013 | 0.056 | 0.039 | 0.021 | 1530 | 33.2 |
| 24.8 | 0.572 | 0.002 | 0.006 | 0.025 | 0.016 | 0.009 | 1150 | 25 |
| 25.0 | 0.366 | 0.001 | 0.002 | 0.015 | 0.005 | 0.005 | 812 | 17.6 |
| 25.2 | 0.424 | 0.001 | 0.002 | 0.013 | 0.007 | 0.004 | 784 | 16.9 |
| 25.4 | 0.599 | 0.001 | 0.005 | 0.008 | 0.019 | 0.003 | 941 | 20.1 |
| 25.6 | 0.789 | 0.002 | 0.008 | 0.006 | 0.027 | 0.002 | 1030 | 22 |
| 25.8 | 0.600 | 0.001 | 0.010 | 0.006 | 0.017 | 0.002 | 884 | 19 |
| 26.0 | 0.361 | 0.001 | 0.008 | 0.004 | 0.008 | 0.001 | 563 | 12.1 |
| 26.2 | 0.071 | 0.000 | 0.002 | 0.001 | 0.001 | 0.000 | 248 | 5.37 |
| 26.4 | 0.003 | 0.000 | 0.000 | 0.000 | 0.000 | 0.000 | 68.7 | 1.49 |

The peaks at 1.5 keV are below. A peak's place in LAK is the energy that has the same share of the electrons above it.

| Phase | Binding energy (eV) | In LAK (eV) | Height (b/eV per atom) | Made of |
| --- | --- | --- | --- | --- |
| MoF4 | 0.5 ± <0.1 | 0.5 | 277 | Mo d 95% |
| MoF4 | 5.1 ± 0.2 | 4.9 | 293 | F p 61%, Mo d 20%, Mo p 14% |
| MoF4 | 8.0 ± 0.2 | 7.8 | 227 | Mo d 59%, F p 27% |
| MoF4 | 24.5 ± 0.5 | 25.0 | 1550 | F s 94% |
| MoF4 | 25.6 ± 0.5 | 26.1 | 1030 | F s 97% |

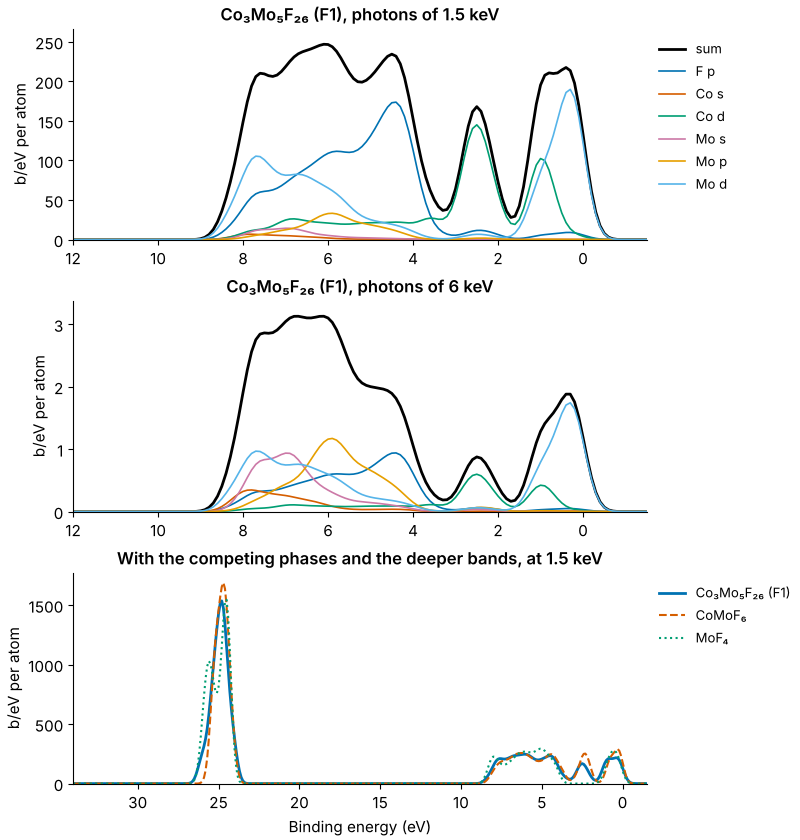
The valence photoemission of Co3Mo5F26 (F1) in r²SCAN+U without spin–orbit coupling, by orbital at two photon energies, and beside its competing phases. Each crystal's energies are counted from its own valence top, or Fermi level if it has no gap, and lines are drawn 0.6 eV wide. The first two panels are scaled to the upper band, so a deeper peak may run off them.

### Wall times

Each is the whole time from the start to the converged result. Like runs can differ several times over from one machine to another.

```
VASP, r²SCAN+U, valence states, Co3Mo5F26 (F1-1), 34 atoms, 500 eV, 6×4×3 k-points: 26.3 min on 60 virtual CPU cores (Intel(R) Xeon(R) Processor)
VASP, LAK+U, valence states, Co3Mo5F26 (F1-1), 34 atoms, 500 eV, 6×4×3 k-points: 40.5 min on 60 virtual CPU cores (Intel(R) Xeon(R) Processor)
VASP, r²SCAN+U, valence states, CoMoF6, 8 atoms, 500 eV, 7×7×6 k-points: 11.0 min on 16 virtual CPU cores (Intel(R) Xeon(R) Processor @ 2.80GHz)
VASP, LAK+U, valence states, CoMoF6, 8 atoms, 500 eV, 7×7×6 k-points: 113.2 min on 16 virtual CPU cores (Intel(R) Xeon(R) Processor)
VASP, r²SCAN+U, valence states, MoF4, 40 atoms, 500 eV, 4×4×4 k-points: 17.9 min on 60 virtual CPU cores (Intel(R) Xeon(R) Processor)
VASP, LAK+U, valence states, MoF4, 40 atoms, 500 eV, 4×4×4 k-points: 11.5 min on 60 virtual CPU cores (AMD EPYC)
```

## Band edges against the vacuum of Co₃Mo₅F₂₆, polymorph F1

### Set-up

The slabs are cut from polymorph F1, in its state F1-1, as DFT relaxed it. Some spins start up and the others down, as in the lowest order that fits the crystal's cell. No other order or filling of the orbitals was tried in the slabs. U is 2.5 eV on Co and 1.3 eV on Mo, as calculated for this crystal. The crystal's cell and atoms were relaxed without U, and are kept. The slabs are those of the surface energies, with the same indices.

A crystal's levels have no zero of their own, so a slab ties them to the vacuum. A thin slab's own levels are moved by its faces and by confinement, so the crystal's edges are carried into it instead, by the potential at the cores of the atoms in its middle. The ionisation energy runs from the valence top to the vacuum, and the electron affinity from the conduction bottom. Both depend on the face, through its dipole.

### The crystal

In r²SCAN+rVV10+U on a 5×3×2 mesh, VASP printed the potential at each atom's core, and the levels at the k-points of the two edges:

```
 average (electrostatic) potential at core
       1-120.8823       2-119.6005       3-120.0497       4-120.3216       5-120.3216
       6-120.0497       7-120.1382       8-119.7138       9-119.6125      10-119.8219
      11-120.1625      12-119.6005      13-119.7138      14-121.0015      15-120.1625
      16-121.0015      17-120.1311      18-120.3873      19-120.1382      20-120.2910
      21-119.8219      22-119.6125      23-120.3873      24-120.1311      25-120.8823
      26-120.2910      27 -93.1975      28 -92.9161      29 -93.1975      30-111.9861
      31-112.1427      32-111.9861      33-112.6183      34-112.6183

 spin component 1
 k-point     9 :       0.0000    0.0000    0.5000
  band No.  band energies     occupation 
    150       2.2459      1.00000
    151       2.4351      1.00000
    152       2.5067      1.00000
    153       3.9610      0.00000
    154       3.9661      0.00000
    155       4.1608      0.00000

 spin component 2
 k-point     3 :       0.4000    0.0000    0.0000
  band No.  band energies     occupation 
    149       1.9912      1.00000
    150       2.1312      1.00000
    151       2.3090      1.00000
    152       3.1183      0.00000
    153       3.6305      0.00000
    154       3.7021      0.00000
```

The highest filled level is 2.507 eV and the lowest empty one 3.118, on the crystal's own zero. The gap on this mesh is 0.611 eV.

### The (001) face

The slab has 68 atoms in 2 repeats of the crystal, and as cut is 22.4 Å thick. No thicker one was run in DFT.

This is VASP's electrostatic energy of an electron, averaged over planes, on the slab's own zero. Each pair is a height above the slab's middle in Å and the energy in eV.

```
−17.99 6.277; −17.49 6.277; −16.99 6.277; −16.49 6.278; −15.99 6.278; −15.49 6.278; −14.99 6.278; −14.49 6.278; −13.99 6.276; −13.49 6.260; −12.99 6.127; −12.49 4.824; −11.99 1.542; −11.49 1.740; −10.99 −0.843; −10.49 −4.301; −9.99 −2.993; −9.49 −3.899; −8.99 −8.385; −8.49 −5.874; −7.99 −0.479; −7.49 −1.668; −6.99 −1.087; −6.49 −1.742; −5.99 −8.568; −5.49 −5.012; −4.99 −2.246; −4.49 0.495; −3.99 −2.349; −3.49 −5.263; −2.99 −8.307; −2.49 −3.009; −1.99 −0.594; −1.49 −0.853; −0.99 −2.726; −0.49 −7.498; 0.01 −6.091; 0.51 −7.359; 1.01 −2.663; 1.51 −0.642; 2.01 −0.819; 2.51 −3.063; 3.01 −8.534; 3.51 −4.915; 4.01 −2.264; 4.51 0.453; 5.01 −2.289; 5.51 −5.391; 6.01 −8.346; 6.51 −1.576; 7.01 −1.070; 7.51 −1.679; 8.01 −0.487; 8.51 −6.220; 9.01 −8.236; 9.51 −3.725; 10.01 −3.064; 10.51 −4.265; 11.01 −0.613; 11.51 1.734; 12.01 1.641; 12.51 4.968; 13.01 6.143; 13.51 6.262; 14.01 6.276; 14.51 6.278; 15.01 6.278; 15.51 6.278; 16.01 6.278; 16.51 6.278; 17.01 6.277; 17.51 6.277; 18.01 6.277
```

The vacuum level, read 1.5 Å from the cell's edge, is 6.277 eV. It changes by 0.001 eV over the next 0.7 Å inward.

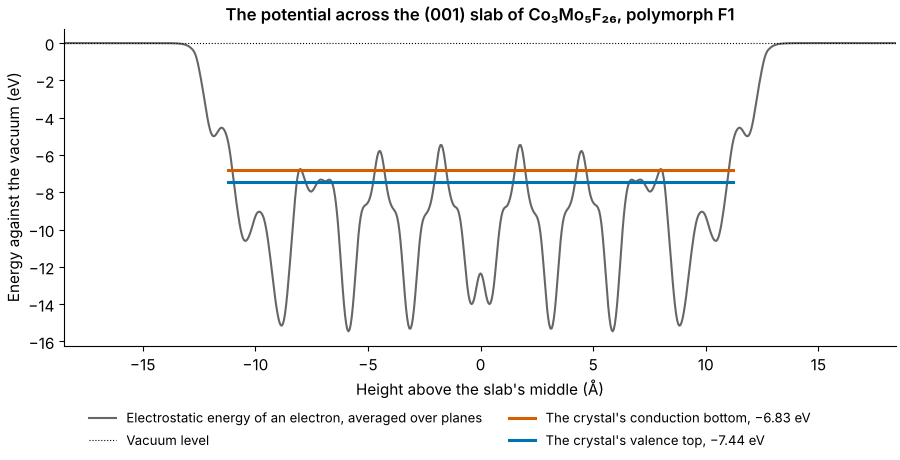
The potential across the (001) slab in r²SCAN+rVV10+U, with the crystal's band edges placed on it.

VASP printed the potential at each atom's core, and the levels at the k-points of the slab's highest filled one and its lowest empty one:

```
 average (electrostatic) potential at core
       1-123.3449       2-123.0072       3-123.9284       4-123.1217       5-123.8058
       6-123.5676       7-124.4075       8-123.4747       9-123.5880      10-123.4527
      11-123.8705      12-123.6922      13-124.0399      14-123.9930      15-123.8188
      16-123.2558      17-123.3494      18-123.5586      19-123.8117      20-123.8282
      21-123.2865      22-123.7284      23-124.5547      24-124.0099      25-124.6849
      26-124.0678      27-124.0678      28-124.6849      29-124.0099      30-124.5547
      31-123.7284      32-123.2865      33-123.8282      34-123.8117      35-123.5586
      36-123.3494      37-123.2558      38-123.8188      39-123.9930      40-124.0399
      41-123.6922      42-123.8705      43-123.4527      44-123.5880      45-123.4747
      46-124.4075      47-123.5676      48-123.8058      49-123.1217      50-123.9285
      51-123.0072      52-123.3449      53 -97.0274      54 -96.9508      55 -96.8518
      56 -96.8519      57 -96.9508      58 -97.0271      59-115.6158      60-115.9079
      61-115.9448      62-115.6846      63-116.2997      64-116.2997      65-115.6846
      66-115.9448      67-115.9080      68-115.6157

 spin component 2
 k-point     4 :       0.0000    0.3333    0.0000
  band No.  band energies     occupation 
    300      -1.4308      1.00000
    301      -1.1159      1.00000
    302      -1.1159      1.00000
    303      -0.4241      0.00000
    304      -0.1263      0.00000
    305      -0.1214      0.00000

 spin component 2
 k-point     3 :       0.4000    0.0000    0.0000
  band No.  band energies     occupation 
    300      -1.4284      1.00000
    301      -1.1707      1.00000
    302      -1.1707      1.00000
    303      -0.5638      0.00000
    304      -0.1279      0.00000
    305      -0.1274      0.00000
```

The potential at each atom's core, in eV, is compared with that at the same site of the crystal. The atoms marked as inner give the shift between the two zeros, and the others show how far the face's influence reaches.

| Atom | Height (Å) | In the slab | In the crystal | Shift | Inner |
| --- | --- | --- | --- | --- | --- |
| F 1 | −12.11 | −123.345 | −120.387 | −2.958 |  |
| F 2 | −11.76 | −123.007 | −121.001 | −2.006 |  |
| Mo 59 | −10.73 | −115.616 | −112.618 | −2.997 |  |
| F 4 | −10.57 | −123.122 | −120.882 | −2.239 |  |
| F 3 | −10.21 | −123.928 | −120.322 | −3.607 |  |
| F 6 | −9.85 | −123.568 | −119.600 | −3.967 |  |
| F 5 | −9.42 | −123.806 | −120.050 | −3.756 |  |
| F 7 | −9.00 | −124.407 | −120.131 | −4.276 |  |
| Mo 60 | −8.79 | −115.908 | −111.986 | −3.922 |  |
| Co 53 | −8.78 | −97.027 | −93.198 | −3.830 |  |
| F 8 | −8.64 | −123.475 | −120.138 | −3.337 |  |
| F 10 | −7.63 | −123.453 | −119.714 | −3.739 |  |
| F 9 | −7.57 | −123.588 | −119.822 | −3.766 |  |
| F 11 | −7.13 | −123.871 | −119.612 | −4.258 |  |
| F 12 | −6.83 | −123.692 | −120.291 | −3.401 |  |
| F 13 | −5.93 | −124.040 | −120.162 | −3.877 |  |
| Co 54 | −5.88 | −96.951 | −92.916 | −4.035 |  |
| Mo 61 | −5.86 | −115.945 | −112.143 | −3.802 |  |
| F 14 | −5.80 | −123.993 | −120.162 | −3.831 |  |
| F 15 | −4.93 | −123.819 | −120.291 | −3.528 | yes |
| F 16 | −4.87 | −123.256 | −119.612 | −3.643 | yes |
| F 17 | −4.06 | −123.349 | −119.714 | −3.636 | yes |
| F 18 | −4.05 | −123.559 | −119.822 | −3.737 | yes |
| F 19 | −3.19 | −123.812 | −120.138 | −3.674 | yes |
| Co 55 | −3.16 | −96.852 | −93.198 | −3.654 | yes |
| Mo 62 | −3.10 | −115.685 | −111.986 | −3.699 | yes |
| F 20 | −3.08 | −123.828 | −120.131 | −3.697 | yes |
| F 21 | −2.22 | −123.287 | −119.600 | −3.686 | yes |
| F 22 | −2.19 | −123.728 | −120.050 | −3.679 | yes |
| F 23 | −1.35 | −124.555 | −120.882 | −3.672 | yes |
| F 24 | −1.28 | −124.010 | −120.322 | −3.688 | yes |
| Mo 63 | −0.47 | −116.300 | −112.618 | −3.681 | yes |
| F 25 | −0.46 | −124.685 | −121.001 | −3.683 | yes |
| F 26 | −0.46 | −124.068 | −120.387 | −3.681 | yes |
| F 27 | 0.46 | −124.068 | −120.387 | −3.681 | yes |
| F 28 | 0.46 | −124.685 | −121.001 | −3.683 | yes |
| Mo 64 | 0.47 | −116.300 | −112.618 | −3.681 | yes |
| F 29 | 1.28 | −124.010 | −120.322 | −3.688 | yes |
| F 30 | 1.35 | −124.555 | −120.882 | −3.672 | yes |
| F 31 | 2.19 | −123.728 | −120.050 | −3.679 | yes |
| F 32 | 2.22 | −123.287 | −119.600 | −3.686 | yes |
| F 33 | 3.08 | −123.828 | −120.131 | −3.697 | yes |
| Mo 65 | 3.10 | −115.685 | −111.986 | −3.699 | yes |
| Co 56 | 3.16 | −96.852 | −93.198 | −3.654 | yes |
| F 34 | 3.19 | −123.812 | −120.138 | −3.674 | yes |
| F 35 | 4.05 | −123.559 | −119.822 | −3.737 | yes |
| F 36 | 4.06 | −123.349 | −119.714 | −3.636 | yes |
| F 37 | 4.87 | −123.256 | −119.612 | −3.643 | yes |
| F 38 | 4.93 | −123.819 | −120.291 | −3.528 | yes |
| F 39 | 5.80 | −123.993 | −120.162 | −3.831 |  |
| Mo 66 | 5.86 | −115.945 | −112.143 | −3.802 |  |
| Co 57 | 5.88 | −96.951 | −92.916 | −4.035 |  |
| F 40 | 5.93 | −124.040 | −120.162 | −3.877 |  |
| F 41 | 6.83 | −123.692 | −120.291 | −3.401 |  |
| F 42 | 7.13 | −123.871 | −119.612 | −4.258 |  |
| F 44 | 7.57 | −123.588 | −119.822 | −3.766 |  |
| F 43 | 7.63 | −123.453 | −119.714 | −3.739 |  |
| F 45 | 8.64 | −123.475 | −120.138 | −3.337 |  |
| Co 58 | 8.78 | −97.027 | −93.198 | −3.830 |  |
| Mo 67 | 8.79 | −115.908 | −111.986 | −3.922 |  |
| F 46 | 9.00 | −124.407 | −120.131 | −4.276 |  |
| F 48 | 9.42 | −123.806 | −120.050 | −3.756 |  |
| F 47 | 9.85 | −123.568 | −119.600 | −3.967 |  |
| F 50 | 10.21 | −123.928 | −120.322 | −3.607 |  |
| F 49 | 10.57 | −123.122 | −120.882 | −2.239 |  |
| Mo 68 | 10.73 | −115.616 | −112.618 | −2.997 |  |
| F 51 | 11.76 | −123.007 | −121.001 | −2.006 |  |
| F 52 | 12.11 | −123.345 | −120.387 | −2.958 |  |

The 30 inner atoms' mean shift is −3.669 eV, with a scatter of 0.044.

So the crystal's valence top lies at 2.507 + (−3.669) = −1.162 eV on the slab's zero. The ionisation energy is 6.277 − (−1.162) = 7.439 eV. The electron affinity is that less the gap, 7.439 − 0.611 = 6.828 eV.

To test the mesh, the slab's starting geometry is run on 5×3×1 and on 6×4×1. The cores' potentials and the planar averages, on each in turn:

```
 average (electrostatic) potential at core
       1-122.9765       2-122.7906       3-123.7291       4-122.9096       5-123.7773
       6-123.4193       7-124.4313       8-123.4411       9-123.6045      10-123.5698
      11-123.9532      12-123.7476      13-124.3047      14-124.2448      15-124.0808
      16-123.5870      17-123.5823      18-123.7391      19-124.0700      20-124.0698
      21-123.5329      22-123.9725      23-124.8016      24-124.2580      25-124.9311
      26-124.3145      27-124.3145      28-124.9311      29-124.2580      30-124.8016
      31-123.9725      32-123.5329      33-124.0698      34-124.0700      35-123.7391
      36-123.5824      37-123.5870      38-124.0808      39-124.2448      40-124.3048
      41-123.7476      42-123.9532      43-123.5698      44-123.6045      45-123.4411
      46-124.4313      47-123.4193      48-123.7773      49-122.9096      50-123.7291
      51-122.7907      52-122.9765      53 -97.1773      54 -97.2527      55 -97.1013
      56 -97.1014      57 -97.2528      58 -97.1773      59-115.7301      60-116.0595
      61-116.2452      62-115.9370      63-116.5461      64-116.5461      65-115.9370
      66-116.2453      67-116.0596      68-115.7302

−16.99 6.561; −15.49 6.561; −13.99 6.555; −12.49 3.733; −10.99 −1.942; −9.49 −4.367; −7.99 −0.331; −6.49 −1.863; −4.99 −2.419; −3.49 −5.505; −1.99 −0.841; −0.49 −7.746; 1.01 −2.911; 2.51 −3.309; 4.01 −2.504; 5.51 −5.294; 7.01 −0.919; 8.51 −5.166; 10.01 −2.607; 11.51 1.851; 13.01 6.242; 14.51 6.559; 16.01 6.561; 17.51 6.561

 average (electrostatic) potential at core
       1-122.9768       2-122.7908       3-123.7293       4-122.9094       5-123.7782
       6-123.4192       7-124.4317       8-123.4416       9-123.6039      10-123.5702
      11-123.9537      12-123.7469      13-124.3038      14-124.2443      15-124.0827
      16-123.5864      17-123.5818      18-123.7386      19-124.0700      20-124.0692
      21-123.5327      22-123.9706      23-124.8026      24-124.2561      25-124.9289
      26-124.3128      27-124.3129      28-124.9289      29-124.2562      30-124.8026
      31-123.9706      32-123.5327      33-124.0692      34-124.0700      35-123.7386
      36-123.5818      37-123.5865      38-124.0828      39-124.2443      40-124.3038
      41-123.7469      42-123.9537      43-123.5702      44-123.6039      45-123.4416
      46-124.4317      47-123.4192      48-123.7782      49-122.9094      50-123.7294
      51-122.7909      52-122.9769      53 -97.1781      54 -97.2522      55 -97.1039
      56 -97.1038      57 -97.2523      58 -97.1781      59-115.7306      60-116.0595
      61-116.2446      62-115.9367      63-116.5442      64-116.5443      65-115.9367
      66-116.2446      67-116.0596      68-115.7306

−16.99 6.560; −15.49 6.560; −13.99 6.554; −12.49 3.733; −10.99 −1.942; −9.49 −4.368; −7.99 −0.330; −6.49 −1.862; −4.99 −2.418; −3.49 −5.506; −1.99 −0.839; −0.49 −7.744; 1.01 −2.909; 2.51 −3.307; 4.01 −2.503; 5.51 −5.293; 7.01 −0.919; 8.51 −5.166; 10.01 −2.607; 11.51 1.851; 13.01 6.241; 14.51 6.559; 16.01 6.560; 17.51 6.560
```

The vacuum level less the inner cores' mean is 6.561 − (−121.235) = 127.796 eV on the first, and 6.560 − (−121.234) = 127.794 on the second.

At each point of the relaxation the driver returned the mean vacuum level and the held cores' mean potential, in eV.

| Point | Vacuum | Cores | Difference |
| --- | --- | --- | --- |
| 1 | 6.561 | −121.235 | 127.796 |
| 2 | 6.277 | −120.986 | 127.263 |

For both energies the error in eV is 0.044 for the inner cores' scatter, 0.533 for the last step of the relaxation and 0.002 for the mesh, which combine as √(0.044² + 0.533² + 0.002²) = 0.535. The slab's highest filled level lies 0.05 eV above the crystal's valence top. Within the atoms' spheres it is 69% Mo d, 27% F p and 3% Co d, with 90% on the 18% of the atoms that lie within 2.5 Å of the outermost. The slab's lowest empty level lies 0.01 eV below the crystal's conduction bottom. Within the atoms' spheres it is 79% Mo d and 18% F p, with none on the 18% of the atoms that lie within 2.5 Å of the outermost.

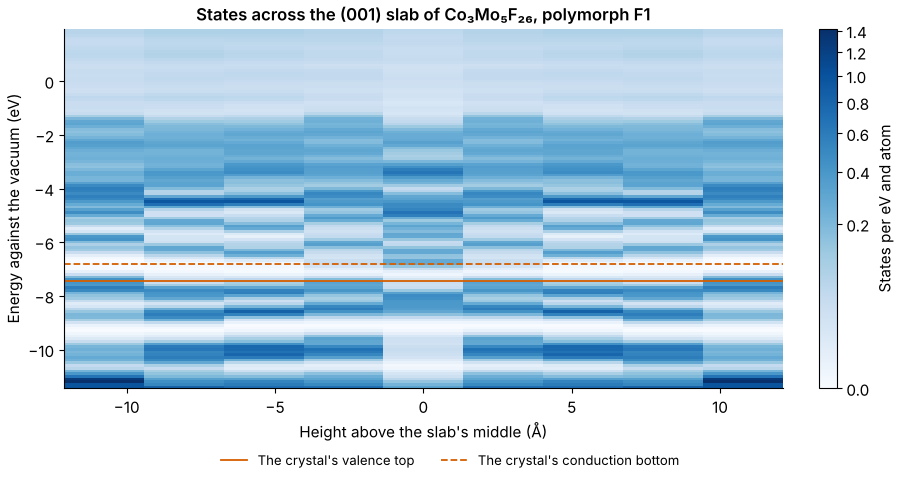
The density of states in slices across the (001) slab in r²SCAN+rVV10+U, counting only what lies within the atoms' spheres, with each atom shared between its two nearest slices. It comes from a 5×3×1 mesh with each level broadened by a Gaussian of 0.1 eV, so edges are blurred and a wide band can show false dips. The colour scale is stretched at its low end, so that faint states show.

These are the states per eV and atom near the edges, by slices of height in Å, for the upper half of the slab. Energies are in eV from the crystal's valence top.

| Energy | −1.3 to 1.3 | 1.3 to 4.0 | 4.0 to 6.7 | 6.7 to 9.4 | 9.4 to 12.1 |
| --- | --- | --- | --- | --- | --- |
| −2.35 | 0.023 | 0.285 | 0.440 | 0.345 | 0.125 |
| −2.15 | 0.030 | 0.312 | 0.101 | 0.025 | 0.010 |
| −1.95 | 0.003 | 0.032 | 0.009 | 0.001 | 0.000 |
| −1.75 | 0.000 | 0.000 | 0.000 | 0.000 | 0.000 |
| −1.55 | 0.000 | 0.001 | 0.001 | 0.052 | 0.022 |
| −1.35 | 0.050 | 0.060 | 0.159 | 0.487 | 0.194 |
| −1.15 | 0.290 | 0.425 | 0.829 | 0.499 | 0.141 |
| −0.95 | 0.383 | 0.513 | 0.205 | 0.062 | 0.015 |
| −0.75 | 0.398 | 0.127 | 0.031 | 0.095 | 0.041 |
| −0.55 | 0.470 | 0.141 | 0.315 | 0.394 | 0.152 |
| −0.35 | 0.131 | 0.406 | 0.556 | 0.484 | 0.491 |
| −0.15 | 0.029 | 0.289 | 0.123 | 0.107 | 0.389 |
| 0.05 | 0.020 | 0.184 | 0.054 | 0.030 | 0.433 |
| 0.25 | 0.001 | 0.004 | 0.001 | 0.002 | 0.034 |
| 0.45 | 0.035 | 0.004 | 0.000 | 0.000 | 0.000 |
| 0.65 | 0.276 | 0.036 | 0.001 | 0.000 | 0.000 |
| 0.85 | 0.144 | 0.020 | 0.064 | 0.016 | 0.000 |
| 1.05 | 0.281 | 0.044 | 0.345 | 0.158 | 0.037 |
| 1.25 | 0.147 | 0.164 | 0.081 | 0.294 | 0.144 |
| 1.45 | 0.045 | 0.293 | 0.059 | 0.030 | 0.185 |
| 1.65 | 0.278 | 0.047 | 0.003 | 0.020 | 0.394 |
| 1.85 | 0.186 | 0.024 | 0.085 | 0.022 | 0.017 |
| 2.05 | 0.306 | 0.050 | 0.335 | 0.167 | 0.043 |
| 2.25 | 0.125 | 0.258 | 0.083 | 0.283 | 0.139 |
| 2.45 | 0.574 | 0.276 | 0.039 | 0.029 | 0.268 |
| 2.65 | 0.534 | 0.117 | 0.025 | 0.072 | 0.330 |
| 2.85 | 0.485 | 0.412 | 0.585 | 0.705 | 0.269 |
| 3.05 | 0.324 | 0.345 | 0.779 | 0.720 | 0.513 |

### The hybrid's correction

A semilocal functional usually puts a crystal's filled levels too high and its gap too narrow. The effect of the hybrid HSE06 is found on a thin slab of 34 atoms cut on (001) and relaxed in PET-OMat, and on the crystal. Each is run in both functionals at one geometry, cutoff (500 eV) and mesh, so that those errors cancel. The slab gives the move of the valence top against the vacuum, and the crystal the change of the gap. The hybrid has no U.

The thin slab in r²SCAN+rVV10+U, with its cycles, its levels at the two edges and its planar average:

```
       N       E                     dE             d eps       ncg     rms          rms(c)
DAV:   1    -0.326145386934E+03   -0.32615E+03   -0.66868E+00  5715   0.233E+01    0.373E+00
DAV:   2    -0.325971030583E+03    0.17436E+00   -0.77963E-01  5895   0.812E+00    0.211E+00
DAV:   3    -0.325921797983E+03    0.49233E-01   -0.19058E-01  5880   0.349E+00    0.130E+00
DAV:   4    -0.325924594942E+03   -0.27970E-02   -0.30166E-02  6000   0.134E+00    0.903E-01
DAV:   5    -0.325925652761E+03   -0.10578E-02   -0.14093E-02  5775   0.163E+00    0.467E-01
DAV:   6    -0.325927312541E+03   -0.16598E-02   -0.86728E-03  6090   0.106E+00    0.295E-01
DAV:   7    -0.325928014108E+03   -0.70157E-03   -0.19688E-03  6075   0.542E-01    0.230E-01
DAV:   8    -0.325929450948E+03   -0.14368E-02   -0.11341E-03  5805   0.672E-01    0.181E-01
DAV:   9    -0.325931609818E+03   -0.21589E-02   -0.24364E-03  5955   0.104E+00    0.147E-01
DAV:  10    -0.325933525488E+03   -0.19157E-02   -0.21549E-03  5775   0.926E-01    0.131E-01
DAV:  11    -0.325935095436E+03   -0.15699E-02   -0.13637E-03  6060   0.625E-01    0.113E-01
DAV:  12    -0.325936516506E+03   -0.14211E-02   -0.80899E-04  5670   0.694E-01    0.981E-02
DAV:  13    -0.325937645237E+03   -0.11287E-02   -0.90996E-04  5715   0.678E-01    0.912E-02
DAV:  14    -0.325938628714E+03   -0.98348E-03   -0.10027E-03  5520   0.802E-01    0.922E-02
DAV:  15    -0.325939500560E+03   -0.87185E-03   -0.54524E-04  5085   0.494E-01    0.808E-02
DAV:  16    -0.325940250747E+03   -0.75019E-03   -0.10589E-03  5595   0.807E-01    0.806E-02
DAV:  17    -0.325941006354E+03   -0.75561E-03   -0.80909E-04  5550   0.617E-01    0.728E-02
DAV:  18    -0.325941643744E+03   -0.63739E-03   -0.45324E-04  4440   0.552E-01    0.664E-02
DAV:  19    -0.325942194965E+03   -0.55122E-03   -0.54475E-04  5025   0.557E-01    0.621E-02
DAV:  20    -0.325942749906E+03   -0.55494E-03   -0.12229E-03  4950   0.906E-01    0.722E-02
DAV:  21    -0.325943407925E+03   -0.65802E-03   -0.45074E-04  5010   0.324E-01    0.504E-02
DAV:  22    -0.325943689856E+03   -0.28193E-03   -0.25480E-04  3705   0.434E-01    0.491E-02
DAV:  23    -0.325943935770E+03   -0.24591E-03   -0.68138E-04  4890   0.574E-01    0.517E-02
DAV:  24    -0.325944296970E+03   -0.36120E-03   -0.31585E-04  3960   0.400E-01    0.456E-02
DAV:  25    -0.325944557785E+03   -0.26081E-03   -0.30278E-04  4260   0.410E-01    0.434E-02
DAV:  26    -0.325944822889E+03   -0.26510E-03   -0.74279E-04  4650   0.633E-01    0.509E-02
DAV:  27    -0.325945227488E+03   -0.40460E-03   -0.56424E-04  4425   0.512E-01    0.461E-02
DAV:  28    -0.325945583877E+03   -0.35639E-03   -0.28012E-04  4140   0.375E-01    0.379E-02
DAV:  29    -0.325945543217E+03    0.40660E-04   -0.12111E-03  5010   0.825E-01    0.567E-02
DAV:  30    -0.325945860142E+03   -0.31692E-03   -0.48896E-04  4590   0.465E-01    0.421E-02
DAV:  31    -0.325946015364E+03   -0.15522E-03   -0.42749E-04  4065   0.503E-01    0.406E-02
DAV:  32    -0.325946350961E+03   -0.33560E-03   -0.17896E-04  4215   0.188E-01    0.217E-02
DAV:  33    -0.325946247372E+03    0.10359E-03   -0.46823E-04  4380   0.510E-01    0.353E-02
DAV:  34    -0.325946542258E+03   -0.29489E-03   -0.13655E-04  3915   0.161E-01    0.185E-02
DAV:  35    -0.325946650322E+03   -0.10806E-03   -0.42791E-05  3720   0.152E-01    0.142E-02
DAV:  36    -0.325946630217E+03    0.20105E-04   -0.61318E-05  2940   0.193E-01    0.158E-02
DAV:  37    -0.325946664754E+03   -0.34537E-04   -0.60682E-05  3270   0.171E-01    0.150E-02
DAV:  38    -0.325946707480E+03   -0.42726E-04   -0.67527E-05  3450   0.847E-02    0.108E-02
DAV:  39    -0.325946731927E+03   -0.24446E-04   -0.15038E-05  2595   0.444E-02    0.816E-03
DAV:  40    -0.325946701406E+03    0.30520E-04   -0.41782E-05  2895   0.167E-01    0.119E-02
DAV:  41    -0.325946723292E+03   -0.21886E-04   -0.11529E-05  2550   0.672E-02    0.862E-03
DAV:  42    -0.325946722599E+03    0.69367E-06   -0.29940E-05  2730   0.140E-01
   1 F= -.32594672E+03 E0= -.32594672E+03  d E =-.161505E-12  mag=     1.0000

 spin component 2
 k-point     3 :       0.0000    0.5000    0.0000
  band No.  band energies     occupation 
    149      -3.3060      1.00000
    150      -3.0366      1.00000
    151      -3.0322      1.00000
    152      -2.0413      0.00000
    153      -1.5775      0.00000
    154      -1.5774      0.00000

 spin component 2
 k-point     4 :       0.3333    0.5000    0.0000
  band No.  band energies     occupation 
    149      -3.3210      1.00000
    150      -3.0865      1.00000
    151      -3.0850      1.00000
    152      -2.0617      0.00000
    153      -1.5656      0.00000
    154      -1.5652      0.00000

−12.16 4.720; −11.66 4.721; −11.16 4.721; −10.66 4.721; −10.16 4.721; −9.66 4.721; −9.16 4.721; −8.66 4.721; −8.16 4.716; −7.66 4.684; −7.16 4.413; −6.66 2.189; −6.16 −0.064; −5.66 −0.076; −5.16 −3.380; −4.66 −5.685; −4.16 −4.947; −3.66 −5.545; −3.16 −9.304; −2.66 −7.472; −2.16 −1.652; −1.66 −4.179; −1.16 −3.014; −0.66 −2.955; −0.16 −9.823; 0.34 −7.395; 0.84 −2.130; 1.34 −3.940; 1.84 −3.141; 2.34 −2.992; 2.84 −9.164; 3.34 −8.127; 3.84 −4.732; 4.34 −5.219; 4.84 −5.360; 5.34 −1.789; 5.84 0.119; 6.34 0.324; 6.84 3.324; 7.34 4.575; 7.84 4.703; 8.34 4.719; 8.84 4.721; 9.34 4.721; 9.84 4.721; 10.34 4.721; 10.84 4.721; 11.34 4.721; 11.84 4.721; 12.34 4.720
```

The crystal in r²SCAN+rVV10+U:

```
       N       E                     dE             d eps       ncg     rms          rms(c)
DAV:   1    -0.328856600338E+03   -0.32886E+03   -0.63272E+00  5355   0.225E+01    0.363E+00
DAV:   2    -0.328707837218E+03    0.14876E+00   -0.60556E-01  5865   0.784E+00    0.210E+00
DAV:   3    -0.328664150504E+03    0.43687E-01   -0.21392E-01  5745   0.451E+00    0.126E+00
DAV:   4    -0.328671066130E+03   -0.69156E-02   -0.27385E-02  6000   0.125E+00    0.915E-01
DAV:   5    -0.328675551890E+03   -0.44858E-02   -0.16966E-02  5910   0.204E+00    0.457E-01
DAV:   6    -0.328678664779E+03   -0.31129E-02   -0.57068E-03  6060   0.101E+00    0.327E-01
DAV:   7    -0.328680771017E+03   -0.21062E-02   -0.15357E-03  6000   0.735E-01    0.264E-01
DAV:   8    -0.328683921086E+03   -0.31501E-02   -0.23838E-03  6015   0.107E+00    0.217E-01
DAV:   9    -0.328687679867E+03   -0.37588E-02   -0.59382E-03  6105   0.173E+00    0.182E-01
DAV:  10    -0.328690172105E+03   -0.24922E-02   -0.45691E-03  6075   0.137E+00    0.148E-01
DAV:  11    -0.328691788442E+03   -0.16163E-02   -0.28616E-03  5955   0.116E+00    0.115E-01
DAV:  12    -0.328692910742E+03   -0.11223E-02   -0.21838E-03  6030   0.104E+00    0.921E-02
DAV:  13    -0.328693753023E+03   -0.84228E-03   -0.11827E-03  5640   0.722E-01    0.812E-02
DAV:  14    -0.328694269643E+03   -0.51662E-03   -0.45911E-04  5115   0.486E-01    0.713E-02
DAV:  15    -0.328694656074E+03   -0.38643E-03   -0.46247E-04  4485   0.508E-01    0.565E-02
DAV:  16    -0.328694956231E+03   -0.30016E-03   -0.37382E-04  4545   0.411E-01    0.458E-02
DAV:  17    -0.328695155833E+03   -0.19960E-03   -0.16031E-04  3705   0.260E-01    0.407E-02
DAV:  18    -0.328695279055E+03   -0.12322E-03   -0.72548E-05  3210   0.185E-01    0.373E-02
DAV:  19    -0.328695432037E+03   -0.15298E-03   -0.12425E-04  3600   0.232E-01    0.354E-02
DAV:  20    -0.328695604840E+03   -0.17280E-03   -0.14412E-04  3855   0.265E-01    0.350E-02
DAV:  21    -0.328695681576E+03   -0.76735E-04   -0.73974E-05  3495   0.982E-02    0.326E-02
DAV:  22    -0.328695771024E+03   -0.89449E-04   -0.48924E-05  3060   0.139E-01    0.326E-02
DAV:  23    -0.328695844858E+03   -0.73833E-04   -0.40340E-05  2925   0.116E-01    0.324E-02
DAV:  24    -0.328695889624E+03   -0.44766E-04   -0.13654E-05  2100   0.710E-02    0.317E-02
DAV:  25    -0.328696330492E+03   -0.44087E-03   -0.19212E-03  5340   0.996E-01    0.545E-02
DAV:  26    -0.328696716745E+03   -0.38625E-03   -0.36905E-04  4185   0.318E-01    0.392E-02
DAV:  27    -0.328696877331E+03   -0.16059E-03   -0.72739E-05  3105   0.196E-01    0.328E-02
DAV:  28    -0.328697240606E+03   -0.36327E-03   -0.32490E-03  5325   0.133E+00    0.666E-02
DAV:  29    -0.328697683026E+03   -0.44242E-03   -0.33576E-04  4515   0.762E-02    0.327E-02
DAV:  30    -0.328697325362E+03    0.35766E-03   -0.46471E-04  4380   0.524E-01    0.343E-02
DAV:  31    -0.328696126860E+03    0.11985E-02   -0.25626E-03  5355   0.120E+00    0.623E-02
DAV:  32    -0.328696015755E+03    0.11111E-03   -0.87045E-04  4770   0.579E-01    0.505E-02
DAV:  33    -0.328696703945E+03   -0.68819E-03   -0.12752E-03  5145   0.822E-01    0.456E-02
DAV:  34    -0.328697104928E+03   -0.40098E-03   -0.17384E-03  5385   0.931E-01    0.598E-02
DAV:  35    -0.328697559814E+03   -0.45489E-03   -0.97666E-04  4650   0.696E-01    0.570E-02
DAV:  36    -0.328697862435E+03   -0.30262E-03   -0.22688E-04  3930   0.308E-01    0.459E-02
DAV:  37    -0.328697719940E+03    0.14250E-03   -0.21028E-04  3960   0.319E-01    0.408E-02
DAV:  38    -0.328697638319E+03    0.81621E-04   -0.58588E-05  3285   0.147E-01    0.428E-02
DAV:  39    -0.328697947925E+03   -0.30961E-03   -0.54846E-04  4470   0.596E-01    0.445E-02
DAV:  40    -0.328698217000E+03   -0.26908E-03   -0.59318E-04  4230   0.543E-01    0.447E-02
DAV:  41    -0.328698506303E+03   -0.28930E-03   -0.61267E-04  4815   0.574E-01    0.430E-02
DAV:  42    -0.328698621721E+03   -0.11542E-03   -0.12390E-04  4140   0.154E-01    0.259E-02
DAV:  43    -0.328698853109E+03   -0.23139E-03   -0.63786E-04  4395   0.623E-01    0.369E-02
DAV:  44    -0.328699088479E+03   -0.23537E-03   -0.18388E-03  5460   0.979E-01    0.530E-02
DAV:  45    -0.328699315469E+03   -0.22699E-03   -0.19342E-04  4290   0.149E-01    0.231E-02
DAV:  46    -0.328699465810E+03   -0.15034E-03   -0.12862E-03  5325   0.887E-01    0.456E-02
DAV:  47    -0.328699613520E+03   -0.14771E-03   -0.11460E-04  3810   0.128E-01    0.218E-02
DAV:  48    -0.328699647200E+03   -0.33679E-04   -0.14506E-05  2325   0.100E-01    0.219E-02
DAV:  49    -0.328699650645E+03   -0.34452E-05   -0.36913E-06  1770   0.514E-02
   1 F= -.32869965E+03 E0= -.32869965E+03  d E =-.348478E-16  mag=     1.0000

 spin component 1
 k-point     3 :       0.0000    0.5000    0.0000
  band No.  band energies     occupation 
    150       2.2082      1.00000
    151       2.4419      1.00000
    152       2.5052      1.00000
    153       3.9177      0.00000
    154       3.9299      0.00000
    155       4.3285      0.00000

 spin component 2
 k-point     2 :       0.3333    0.0000    0.0000
  band No.  band energies     occupation 
    149       2.0024      1.00000
    150       2.1438      1.00000
    151       2.3082      1.00000
    152       3.1254      0.00000
    153       3.6409      0.00000
    154       3.7056      0.00000
```

The thin slab in HSE06, with its cycles, its levels at the two edges and its planar average:

```
       N       E                     dE             d eps       ncg     rms          rms(c)
DAV:   1    -0.263598239038E+03   -0.26360E+03   -0.19884E+01  5604   0.421E+01    0.646E+00
DAV:   2    -0.263888212343E+03   -0.28997E+00   -0.22633E+00  6000   0.206E+01    0.402E+00
DAV:   3    -0.263693506895E+03    0.19471E+00   -0.10299E+00  6108   0.154E+01    0.241E+00
DAV:   4    -0.263709543361E+03   -0.16036E-01   -0.11586E-01  5808   0.248E+00    0.182E+00
DAV:   5    -0.263682690012E+03    0.26853E-01   -0.12682E-01  5532   0.397E+00    0.719E-01
DAV:   6    -0.263683596940E+03   -0.90693E-03   -0.23319E-02  5928   0.198E+00    0.513E-01
DAV:   7    -0.263686791989E+03   -0.31950E-02   -0.13131E-02  5820   0.121E+00    0.522E-01
DAV:   8    -0.263686594240E+03    0.19775E-03   -0.65539E-03  5988   0.879E-01    0.296E-01
DAV:   9    -0.263687513207E+03   -0.91897E-03   -0.50992E-03  5724   0.881E-01    0.176E-01
DAV:  10    -0.263688059682E+03   -0.54647E-03   -0.20037E-03  5988   0.438E-01    0.168E-01
DAV:  11    -0.263688591874E+03   -0.53219E-03   -0.13320E-03  5568   0.342E-01    0.146E-01
DAV:  12    -0.263689239969E+03   -0.64810E-03   -0.10666E-03  5880   0.362E-01    0.100E-01
DAV:  13    -0.263689709829E+03   -0.46986E-03   -0.96161E-04  5748   0.496E-01    0.540E-02
DAV:  14    -0.263690275470E+03   -0.56564E-03   -0.65054E-04  5712   0.284E-01    0.688E-02
DAV:  15    -0.263690606877E+03   -0.33141E-03   -0.39389E-04  4152   0.151E-01    0.864E-02
DAV:  16    -0.263690975278E+03   -0.36840E-03   -0.35202E-04  4524   0.181E-01    0.769E-02
DAV:  17    -0.263691300549E+03   -0.32527E-03   -0.31805E-04  5352   0.212E-01    0.504E-02
DAV:  18    -0.263691517606E+03   -0.21706E-03   -0.29695E-04  5640   0.216E-01    0.274E-02
DAV:  19    -0.263691768551E+03   -0.25095E-03   -0.19189E-04  3420   0.142E-01    0.431E-02
DAV:  20    -0.263691635204E+03    0.13335E-03   -0.23091E-04  4776   0.174E-01    0.136E-01
DAV:  21    -0.263691672488E+03   -0.37284E-04   -0.17420E-04  3420   0.839E-02    0.158E-01
DAV:  22    -0.263691730331E+03   -0.57843E-04   -0.15795E-04  3024   0.808E-02    0.174E-01
DAV:  23    -0.263691708315E+03    0.22015E-04   -0.14634E-04  3396   0.660E-02    0.199E-01
DAV:  24    -0.263691741689E+03   -0.33374E-04   -0.13364E-04  3000   0.698E-02    0.213E-01
DAV:  25    -0.263691848919E+03   -0.10723E-03   -0.12575E-04  3540   0.829E-02    0.223E-01
DAV:  26    -0.263691816637E+03    0.32281E-04   -0.12890E-04  3180   0.672E-02    0.256E-01
DAV:  27    -0.263691818687E+03   -0.20491E-05   -0.11334E-04  3348   0.628E-02    0.268E-01
DAV:  28    -0.263691739132E+03    0.79555E-04   -0.11105E-04  2964   0.485E-02    0.292E-01
DAV:  29    -0.263691738178E+03    0.95387E-06   -0.10353E-04  3420   0.532E-02    0.306E-01
DAV:  30    -0.263691697910E+03    0.40268E-04   -0.96718E-05  3348   0.426E-02    0.320E-01
DAV:  31    -0.263691760582E+03   -0.62673E-04   -0.78002E-05  3084   0.602E-02    0.319E-01
DAV:  32    -0.263691701076E+03    0.59506E-04   -0.75598E-05  3384   0.369E-02    0.336E-01
DAV:  33    -0.263691569667E+03    0.13141E-03   -0.64560E-05  2568   0.375E-02    0.353E-01
DAV:  34    -0.263691369109E+03    0.20056E-03   -0.68668E-05  2856   0.430E-02    0.384E-01
DAV:  35    -0.263691212282E+03    0.15683E-03   -0.75514E-05  3228   0.365E-02    0.410E-01
DAV:  36    -0.263691156962E+03    0.55320E-04   -0.70283E-05  2712   0.268E-02    0.427E-01
DAV:  37    -0.263691137371E+03    0.19591E-04   -0.64903E-05  2436   0.244E-02    0.439E-01
DAV:  38    -0.263691095021E+03    0.42350E-04   -0.62971E-05  2436   0.213E-02    0.454E-01
DAV:  39    -0.263691060378E+03    0.34643E-04   -0.62053E-05  2424   0.192E-02    0.467E-01
DAV:  40    -0.263691088754E+03   -0.28375E-04   -0.56798E-05  2580   0.219E-02    0.470E-01
DAV:  41    -0.263691111832E+03   -0.23078E-04   -0.50978E-05  3012   0.252E-02    0.468E-01
DAV:  42    -0.263690987749E+03    0.12408E-03   -0.57352E-05  2844   0.326E-02    0.501E-01
DAV:  43    -0.263690968669E+03    0.19080E-04   -0.53639E-05  2568   0.162E-02    0.512E-01
DAV:  44    -0.263691053343E+03   -0.84675E-04   -0.46277E-05  2292   0.307E-02    0.513E-01
DAV:  45    -0.263691395610E+03   -0.34227E-03   -0.44467E-05  3504   0.845E-02    0.481E-01
DAV:  46    -0.263691765321E+03   -0.36971E-03   -0.66882E-05  4620   0.101E-01    0.440E-01
DAV:  47    -0.263691961232E+03   -0.19591E-03   -0.35673E-05  4044   0.832E-02    0.415E-01
DAV:  48    -0.263691830883E+03    0.13035E-03   -0.18685E-05  2940   0.398E-02    0.430E-01
DAV:  49    -0.263691877991E+03   -0.47108E-04   -0.12493E-05  3000   0.508E-02    0.423E-01
DAV:  50    -0.263691911888E+03   -0.33897E-04   -0.13410E-05  3132   0.444E-02    0.420E-01
DAV:  51    -0.263691875038E+03    0.36850E-04   -0.98870E-06  2544   0.341E-02    0.425E-01
DAV:  52    -0.263691843158E+03    0.31880E-04   -0.94693E-06  2424   0.317E-02    0.431E-01
DAV:  53    -0.263691932058E+03   -0.88900E-04   -0.11544E-05  2964   0.472E-02    0.425E-01
DAV:  54    -0.263692159440E+03   -0.22738E-03   -0.14344E-05  3276   0.757E-02    0.409E-01
DAV:  55    -0.263692223698E+03   -0.64258E-04   -0.10746E-05  3084   0.518E-02    0.407E-01
DAV:  56    -0.263692313098E+03   -0.89400E-04   -0.97665E-06  2916   0.560E-02    0.399E-01
DAV:  57    -0.263692533315E+03   -0.22022E-03   -0.16348E-05  3120   0.780E-02    0.396E-01
DAV:  58    -0.263692708023E+03   -0.17471E-03   -0.16616E-05  2964   0.753E-02    0.391E-01
DAV:  59    -0.263692859284E+03   -0.15126E-03   -0.24336E-05  3576   0.775E-02    0.378E-01
DAV:  60    -0.263692717690E+03    0.14159E-03   -0.19878E-05  2988   0.480E-02    0.392E-01
DAV:  61    -0.263692745977E+03   -0.28287E-04   -0.10448E-05  2652   0.518E-02    0.392E-01
DAV:  62    -0.263692735283E+03    0.10694E-04   -0.17382E-05  3096   0.414E-02    0.400E-01
DAV:  63    -0.263692752456E+03   -0.17173E-04   -0.10214E-05  2604   0.415E-02    0.400E-01
DAV:  64    -0.263692771319E+03   -0.18863E-04   -0.87135E-06  2496   0.399E-02    0.399E-01
DAV:  65    -0.263692717140E+03    0.54178E-04   -0.10140E-05  2628   0.321E-02    0.408E-01
DAV:  66    -0.263692667009E+03    0.50132E-04   -0.10219E-05  2544   0.281E-02    0.418E-01
DAV:  67    -0.263692981621E+03   -0.31461E-03   -0.25374E-05  3468   0.105E-01    0.374E-01
DAV:  68    -0.263692891097E+03    0.90524E-04   -0.16443E-05  3444   0.357E-02    0.378E-01
DAV:  69    -0.263692827010E+03    0.64088E-04   -0.40197E-06  2400   0.325E-02    0.382E-01
DAV:  70    -0.263692768267E+03    0.58743E-04   -0.41544E-06  2316   0.272E-02    0.387E-01
DAV:  71    -0.263692722509E+03    0.45757E-04   -0.32175E-06  2112   0.242E-02    0.391E-01
DAV:  72    -0.263692871823E+03   -0.14931E-03   -0.48193E-06  2556   0.556E-02    0.383E-01
DAV:  73    -0.263692824504E+03    0.47318E-04   -0.60404E-06  2616   0.269E-02    0.391E-01
DAV:  74    -0.263692821765E+03    0.27393E-05   -0.37116E-06  2280   0.263E-02
   1 F= -.26369282E+03 E0= -.26369282E+03  d E =-.715604E-52  mag=     1.0000

 spin component 2
 k-point     3 :       0.0000    0.5000    0.0000
  band No.  band energies     occupation 
    149      -4.0807      1.00000
    150      -3.8164      1.00000
    151      -3.8130      1.00000
    152      -1.7775      0.00000
    153      -1.3057      0.00000
    154      -1.3053      0.00000

 spin component 2
 k-point     4 :       0.3333    0.5000    0.0000
  band No.  band energies     occupation 
    149      -4.0843      1.00000
    150      -3.8682      1.00000
    151      -3.8671      1.00000
    152      -1.7998      0.00000
    153      -1.2888      0.00000
    154      -1.2882      0.00000

−12.16 4.770; −11.66 4.770; −11.16 4.770; −10.66 4.770; −10.16 4.770; −9.66 4.770; −9.16 4.770; −8.66 4.769; −8.16 4.764; −7.66 4.731; −7.16 4.455; −6.66 2.225; −6.16 −0.041; −5.66 −0.078; −5.16 −3.402; −4.66 −5.718; −4.16 −4.987; −3.66 −5.611; −3.16 −9.382; −2.66 −7.554; −2.16 −1.728; −1.66 −4.235; −1.16 −3.067; −0.66 −3.003; −0.16 −9.868; 0.34 −7.458; 0.84 −2.203; 1.34 −3.986; 1.84 −3.199; 2.34 −3.080; 2.84 −9.256; 3.34 −8.199; 3.84 −4.781; 4.34 −5.257; 4.84 −5.385; 5.34 −1.806; 5.84 0.121; 6.34 0.351; 6.84 3.362; 7.34 4.620; 7.84 4.751; 8.34 4.767; 8.84 4.769; 9.34 4.770; 9.84 4.770; 10.34 4.770; 10.84 4.770; 11.34 4.770; 11.84 4.770; 12.34 4.770
```

The crystal in HSE06:

```
       N       E                     dE             d eps       ncg     rms          rms(c)
DAV:   1    -0.264934019222E+03   -0.26493E+03   -0.15803E+01  5664   0.433E+01    0.645E+00
DAV:   2    -0.265575510634E+03   -0.64149E+00   -0.22234E+00  5988   0.132E+01    0.422E+00
DAV:   3    -0.265388519812E+03    0.18699E+00   -0.82603E-01  6108   0.787E+00    0.248E+00
DAV:   4    -0.265415440082E+03   -0.26920E-01   -0.10938E-01  5820   0.250E+00    0.187E+00
DAV:   5    -0.265397415705E+03    0.18024E-01   -0.79174E-02  5832   0.339E+00    0.623E-01
DAV:   6    -0.265403806808E+03   -0.63911E-02   -0.13120E-02  5676   0.133E+00    0.518E-01
DAV:   7    -0.265405077916E+03   -0.12711E-02   -0.63317E-03  5856   0.110E+00    0.445E-01
DAV:   8    -0.265405321533E+03   -0.24362E-03   -0.22562E-03  5952   0.809E-01    0.248E-01
DAV:   9    -0.265405253880E+03    0.67653E-04   -0.30111E-03  5808   0.121E+00    0.128E-01
DAV:  10    -0.265405557829E+03   -0.30395E-03   -0.91542E-04  5808   0.327E-01    0.111E-01
DAV:  11    -0.265405695724E+03   -0.13790E-03   -0.29121E-04  5832   0.198E-01    0.112E-01
DAV:  12    -0.265405836184E+03   -0.14046E-03   -0.14838E-04  5340   0.221E-01    0.100E-01
DAV:  13    -0.265405921616E+03   -0.85432E-04   -0.24956E-04  5856   0.386E-01    0.679E-02
DAV:  14    -0.265405972083E+03   -0.50467E-04   -0.26226E-04  5628   0.218E-01    0.340E-02
DAV:  15    -0.265406050385E+03   -0.78302E-04   -0.11614E-04  5484   0.118E-01    0.373E-02
DAV:  16    -0.265406091382E+03   -0.40997E-04   -0.43944E-05  4428   0.163E-01    0.135E-02
DAV:  17    -0.265406136290E+03   -0.44908E-04   -0.50913E-05  5136   0.104E-01    0.144E-02
DAV:  18    -0.265406171342E+03   -0.35052E-04   -0.17344E-05  2832   0.717E-02    0.178E-02
DAV:  19    -0.265406192457E+03   -0.21115E-04   -0.20267E-05  2916   0.780E-02    0.469E-02
DAV:  20    -0.265406218199E+03   -0.25743E-04   -0.16281E-05  3396   0.101E-01    0.322E-02
DAV:  21    -0.265406233040E+03   -0.14841E-04   -0.12313E-05  2484   0.478E-02    0.432E-02
DAV:  22    -0.265406241796E+03   -0.87561E-05   -0.92970E-06  2292   0.419E-02    0.550E-02
DAV:  23    -0.265406263094E+03   -0.21298E-04   -0.11601E-05  2736   0.726E-02    0.469E-02
DAV:  24    -0.265406276462E+03   -0.13368E-04   -0.11231E-05  2724   0.545E-02    0.465E-02
DAV:  25    -0.265406283525E+03   -0.70633E-05   -0.86612E-06  2424   0.368E-02    0.531E-02
DAV:  26    -0.265406286603E+03   -0.30780E-05   -0.77659E-06  2352   0.353E-02
   1 F= -.26540629E+03 E0= -.26540629E+03  d E =-.111446E-30  mag=     1.0000

 spin component 1
 k-point     3 :       0.0000    0.5000    0.0000
  band No.  band energies     occupation 
    150       1.5011      1.00000
    151       1.7431      1.00000
    152       1.8046      1.00000
    153       4.2608      0.00000
    154       4.2691      0.00000
    155       4.5875      0.00000

 spin component 2
 k-point     2 :       0.3333    0.0000   -0.0000
  band No.  band energies     occupation 
    149       1.2685      1.00000
    150       1.4251      1.00000
    151       1.5751      1.00000
    152       3.4462      0.00000
    153       3.9653      0.00000
    154       4.0812      0.00000
```

| eV | r²SCAN+rVV10+U | HSE06 |
| --- | --- | --- |
| Slab (3×2×1): vacuum level | 4.721 | 4.770 |
| Slab: highest filled level | −3.032 | −3.813 |
| Slab: their difference | 7.753 | 8.583 |
| Crystal (3×2×1): highest filled level | 2.505 | 1.805 |
| Crystal: lowest empty level | 3.125 | 3.446 |
| Crystal: gap on that mesh | 0.620 | 1.641 |

HSE06 changes the ionisation energy by 8.583 − 7.753 = +0.830 eV, and the gap by +1.021 eV, to 1.63. The electron affinity therefore changes by −0.191 eV. These changes are applied to every face, which assumes that the thin slab's levels respond as the crystal's do. As a test, the thin slab's own gap goes from 0.970 to 2.013 eV, a change that differs from the crystal's by 0.022 eV. That is taken as the error of the shift, though it tests the gap and not the valence top alone.

### The alignment

| Face | Ionisation energy, r²SCAN+rVV10+U (eV) | Electron affinity (eV) | Ionisation energy, shifted by HSE06 (eV) | Electron affinity (eV) |
| --- | --- | --- | --- | --- |
| (001) | 7.44 | 6.83 | 8.27 | 6.64 |

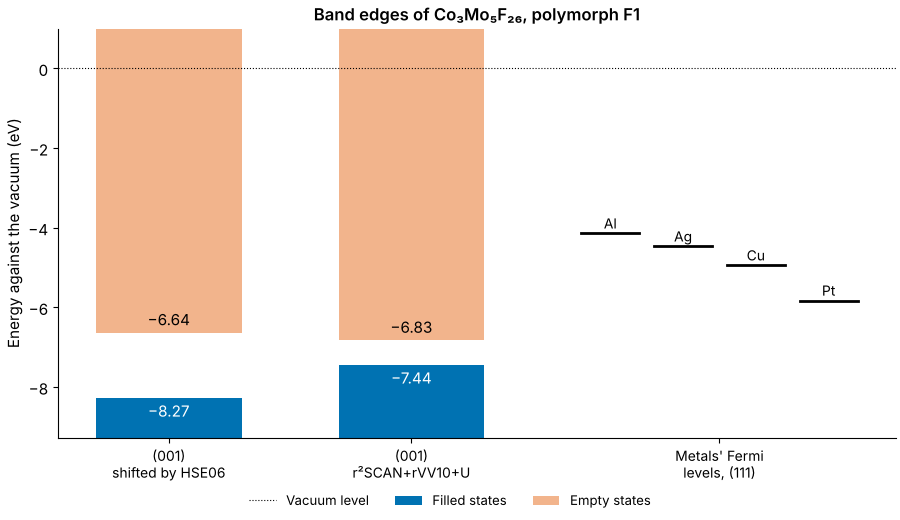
The band edges against the vacuum, face by face, beside the Fermi levels of metals as calculated in r²SCAN+rVV10.

In r²SCAN+rVV10+U the (001) slab has no state as much as 0.15 eV inside the crystal's gap, on its k-mesh.

By the Schottky–Mott rule a metal of work function Φ has a barrier of Φ less the affinity for electrons, and of the ionisation energy less Φ for holes. A negative barrier means that carriers spill in. Real interfaces have states of their own, which draw the barriers toward a common value. The metals' work functions come from (111) slabs, calculated in r²SCAN+rVV10 by the same method. For each, the Fermi level and the planar average were:

```
Al, 9 layers, 20×20×1 mesh

 E-fermi :   4.0038     XC(G=0):  -7.6679     alpha+bet : -9.9940

−14.64 8.146; −13.14 8.146; −11.64 8.032; −10.14 3.371; −8.64 −3.695; −7.14 −11.490; −5.64 3.044; −4.14 −6.661; −2.64 −9.401; −1.14 3.188; 0.36 −9.142; 1.86 −6.858; 3.36 3.047; 4.86 −11.383; 6.36 −4.547; 7.86 2.814; 9.36 −13.411; 10.86 7.278; 12.36 8.130; 13.86 8.147; 15.36 8.145
```

So Al has 8.146 − (4.004) = 4.14 eV.

```
Ag, 9 layers, 20×20×1 mesh

 E-fermi :   3.0705     XC(G=0):  -8.9833     alpha+bet : -6.3007

−15.12 7.538; −13.62 7.537; −12.12 7.489; −10.62 5.384; −9.12 −10.134; −7.62 −4.396; −6.12 2.654; −4.62 −13.264; −3.12 0.235; −1.62 −0.237; −0.12 −13.071; 1.38 2.918; 2.88 −5.026; 4.38 −9.917; 5.88 3.656; 7.38 −9.875; 8.88 −4.741; 10.38 3.585; 11.88 7.450; 13.38 7.536; 14.88 7.538
```

So Ag has 7.538 − (3.070) = 4.47 eV.

```
Cu, 10 layers, 22×22×1 mesh

 E-fermi :   1.7365     XC(G=0):  -9.4817     alpha+bet : -7.3724

−14.81 6.679; −13.31 6.674; −11.81 6.627; −10.31 4.255; −8.81 −5.879; −7.31 −8.695; −5.81 −1.137; −4.31 0.255; −2.81 −7.567; −1.31 −7.301; 0.19 0.661; 1.69 −1.623; 3.19 −9.003; 4.69 −5.147; 6.19 1.355; 7.69 −3.765; 9.19 −9.046; 10.69 5.743; 12.19 6.656; 13.69 6.675; 15.19 6.680
```

So Cu has 6.679 − (1.736) = 4.94 eV.

```
Pt, 9 layers, 20×20×1 mesh

 E-fermi :   4.3449     XC(G=0): -10.1580     alpha+bet : -9.2344

−14.69 10.172; −13.19 10.170; −11.69 10.127; −10.19 6.765; −8.69 −10.223; −7.19 −10.721; −5.69 3.965; −4.19 −12.144; −2.69 −10.215; −1.19 3.995; 0.31 −12.902; 1.81 −9.117; 3.31 3.831; 4.81 −13.684; 6.31 −8.427; 7.81 4.113; 9.31 −14.334; 10.81 9.616; 12.31 10.164; 13.81 10.171; 15.31 10.172
```

So Pt has 10.172 − (4.345) = 5.83 eV.

The barriers are those on (001) in the HSE06-shifted levels, whose ionisation energy is 8.27 eV and affinity 6.64 eV.

| Metal | Φ on (111) (eV) | Barrier for electrons (eV) | Barrier for holes (eV) |
| --- | --- | --- | --- |
| Al | 4.14 | −2.49 | 4.13 |
| Ag | 4.47 | −2.17 | 3.80 |
| Cu | 4.94 | −1.69 | 3.33 |
| Pt | 5.83 | −0.81 | 2.44 |

### Wall times

VASP, r²SCAN+rVV10+U: the crystal of 34 atoms on a 5×3×2 mesh took 9 minutes on a machine with 60 CPU cores. VASP, HSE06 and r²SCAN+rVV10+U together: the crystal of 34 atoms on a 3×2×1 mesh took 36 minutes on a machine with 60 CPU cores. VASP, HSE06 and r²SCAN+rVV10+U together: the thin slab of 34 atoms on a 3×2×1 mesh took 140 minutes on a machine with 60 CPU cores.

### Result

On (001), the lowest of the faces that give band edges in DFT, the ionisation energy is 8.27 ± 0.54 eV and the electron affinity 6.64 ± 0.54 eV in the HSE06-shifted levels, with a gap of 1.63 eV. The error in eV is 0.044 for the inner cores' scatter, 0.533 for the last step of the relaxation, 0.002 for the mesh and 0.022 for the hybrid's shift, which combine as √(0.044² + 0.533² + 0.002² + 0.022²) = 0.535, and leaves out the functional's own. In r²SCAN+rVV10+U they are 7.44 and 6.83 eV.

By the Schottky–Mott rule, which ignores the interface's own states, the barrier for electrons from Al is none, and that for holes from Pt is 2.44 eV. Water's redox levels weren't simulated, so nothing is claimed about splitting it.

### Limits

The faces are clean and in vacuum. Water, adsorbates or another termination add dipoles, which would move these levels. Spin–orbit coupling is left out, and would move an edge that lies on a heavy element. An edge that lies in a shell with a U moves with that U, whose own error isn't in the bar, and multiplets are left out.

## Optical transitions of the defects in polymorph F1 of Co₃Mo₅F₂₆

Light moves an electron faster than the atoms can follow. So a defect absorbs at its level's distance from a band plus the energy by which its new charge then relaxes, and emits at that distance less the relaxation of its old one. Each of those relaxation energies needs one charge calculated with the atoms where the other charge had left them.

The supercell of 102 atoms, the settings of VASP's r²SCAN+rVV10+U, the formation energy and the crystal's chemical potentials are those of the native point defects. There the perfect cell's energy was −964.7709 eV, and the band edges gave E_v = 1.846 eV and a gap of 0.71 eV.

In such a cell the atoms screen the old charge q′, and only the electrons screen the new one, q. A unit charge's images cost 0.7098 eV with the electronic permittivity (as DFT gave it for the dielectric response, with principal values of 2.54, 2.56 and 2.61) and 0.3087 eV with the static one, so the relaxed atoms hold a charge p = −q′(1 − 0.3087/0.7098). After Gake, Kumagai, Freysoldt and Oba, the correction is then the old charge's own, less 0.7098(q′ + p)², plus 0.7098(q + p)², less (q + p)C + (q − q′)C′. C is the constant by which the sudden change of potential at the far atoms differs from a point charge's, and C′ is the old charge's such constant, from its table. That point charge is put on the atom with the largest share of the orbital, if that is over a quarter, and otherwise on the defect. A transition's error bar has those two constants' scatter and the two states' change with k. Levels in the gap were taken with common defects first. The list needn't be complete, and some of its defects may be rare.

### The F vacancy (+1/0)

Among the native defects, the two relaxed states gave these values.

| State | E_defect − E_perfect (eV) | Far atoms' constant (V) | E_corr (eV) | E_f against the pure elements, at E_F = 0 (eV) |
|---|---|---|---|---|
| F vacancy at +1 | 3.992 | 0.200 | 0.109 | 3.09 |
| F vacancy at 0 | 5.951 | 0.000 | 0.000 | 3.09 |

At charge +1, with the atoms of charge 0, VASP ended with these iterations and levels, in eV.

```
       N       E                     dE             d eps       ncg     rms          rms(c)
DAV:   1    -0.960367396089E+03   -0.96037E+03   -0.52149E-02  1056   0.148E-01    0.455E+00
DAV:   2    -0.960355526100E+03    0.11870E-01   -0.20549E-02  1192   0.157E-01    0.206E+00
DAV:   3    -0.960360307064E+03   -0.47810E-02   -0.27445E-03  1032   0.887E-02    0.182E+00
DAV:   4    -0.960359802471E+03    0.50459E-03   -0.12181E-03   920   0.456E-02
   1 F= -.96035980E+03 E0= -.96035380E+03  d E =-.120036E-01  mag=     3.0000

  free  energy   TOTEN  =      -960.35980247 eV
  energy  without entropy=     -960.34779886  energy(sigma->0) =     -960.35380066

 spin component 1
 k-point     1 :       0.2300   -0.2300    0.2080
  band No.  band energies     occupation
    396       1.5732      1.00000
    397       1.6531      1.00000
    398       1.6795      1.00000
    399       1.7399      1.00000
    400       1.8200      1.00000
    401       1.9181      1.00000
    402       2.7138      0.00000
    403       2.7803      0.00000
    404       3.2510      0.00000
    405       3.2534      0.00000
    406       3.3808      0.00000
    407       3.5041      0.00000
 spin component 2
 k-point     1 :       0.2300   -0.2300    0.2080
  band No.  band energies     occupation
    393       1.3358      1.00000
    394       1.4164      1.00000
    395       1.4201      1.00000
    396       1.4528      0.99865
    397       1.4771      0.90015
    398       1.4849      0.76769
    399       1.5013      0.33352
    400       2.6647      0.00000
    401       2.7068      0.00000
    402       2.7249      0.00000
    403       2.8721      0.00000
    404       2.9493      0.00000
```

This single point took 81 min of wall time on 16 CPU cores. Its potentials at the atoms were these, and are compared with those of the old charge's relaxed cell. Its atoms are F 1 to 77, Co 78 to 86 and Mo 87 to 101.

```
       1 -82.6568       2 -81.3428       3 -81.9705       4 -82.4615       5 -82.5600
       6 -81.9542       7 -82.4429       8 -82.3945       9 -81.8119      10 -81.7692
      11 -82.4208      12 -82.6821      13 -81.8888      14 -82.6786      15 -82.3715
      16 -82.6184      17 -82.1783      18 -82.1277      19 -81.9307      20 -82.4571
      21 -82.4017      22 -81.7117      23 -82.6349      24 -82.0820      25 -82.2444
      26 -81.8815      27 -81.8802      28 -81.5962      29 -82.2667      30 -82.7854
      31 -82.5347      32 -81.8306      33 -82.1391      34 -81.9913      35 -81.8263
      36 -81.9490      37 -82.3709      38 -81.6089      39 -82.3592      40 -82.5805
      41 -82.4571      42 -82.4731      43 -82.3105      44 -82.7123      45 -82.1991
      46 -81.8217      47 -81.9510      48 -81.7354      49 -81.7422      50 -82.4381
      51 -81.7707      52 -82.2903      53 -82.0218      54 -82.6367      55 -82.0457
      56 -82.3618      57 -82.5771      58 -81.9068      59 -82.2023      60 -81.9509
      61 -81.7251      62 -82.2368      63 -82.3875      64 -81.4113      65 -82.0081
      66 -82.4602      67 -82.7731      68 -82.0421      69 -82.4183      70 -82.4317
      71 -82.3958      72 -81.8453      73 -81.7977      74 -82.1419      75 -82.1976
      76 -82.7149      77 -82.4797      78 -91.2704      79 -91.1032      80 -91.3078
      81 -91.5166      82 -91.0560      83 -91.3799      84 -91.1382      85 -91.1504
      86 -91.3763      87 -77.0280      88 -77.8130      89 -77.7093      90 -78.1064
      91 -77.6022      92 -77.2054      93 -77.9098      94 -77.2679      95 -76.9864
      96 -78.0574      97 -77.6919      98 -77.9656      99 -77.1263     100 -77.7554
     101 -77.7528
```

Here p = 0.000, and C = 0.246 V with a scatter of 0.212 V, so the correction is 0.000 − 0.7098 × (0.000)² + 0.7098 × (1.000)² − (1.000)(0.246) − (+1)(0.000) = +0.464 eV. Charge +1 then relaxes by (−960.3538 + (0.464)) − (−960.7791 + (0.109)) = 0.78 eV. At these atoms the hole is spread widely enough to count as a band's, so the defect's own relaxation energy may be larger than this.

At charge 0, with the atoms of charge +1, VASP ended with these iterations and levels, in eV.

```
       N       E                     dE             d eps       ncg     rms          rms(c)
...
DAV:  59    -0.958221956333E+03   -0.15133E-02   -0.10936E-02  1712   0.161E-01    0.829E-02
DAV:  60    -0.958223140507E+03   -0.11842E-02   -0.73534E-03  1360   0.123E-01    0.973E-02
DAV:  61    -0.958224867740E+03   -0.17272E-02   -0.16247E-02  1864   0.180E-01    0.765E-02
DAV:  62    -0.958226811217E+03   -0.19435E-02   -0.29225E-02  2024   0.238E-01    0.928E-02
DAV:  63    -0.958227021068E+03   -0.20985E-03   -0.69266E-04  1112   0.640E-02    0.795E-02
DAV:  64    -0.958227033498E+03   -0.12430E-04   -0.68033E-05   912   0.200E-02
   1 F= -.95822703E+03 E0= -.95822224E+03  d E =-.958415E-02  mag=     2.0000

  free  energy   TOTEN  =      -958.22703350 eV
  energy  without entropy=     -958.21744935  energy(sigma->0) =     -958.22224143

 spin component 1
 k-point     1 :       0.2300   -0.2300    0.2080
  band No.  band energies     occupation
    396       1.5093      1.00000
    397       1.5144      1.00000
    398       1.6119      1.00000
    399       1.6176      1.00000
    400       1.7441      1.00000
    401       1.7866      1.00000
    402       2.6332      0.00000
    403       2.6466      0.00000
    404       3.1218      0.00000
    405       3.1456      0.00000
    406       3.3123      0.00000
    407       3.3161      0.00000
 spin component 2
 k-point     1 :       0.2300   -0.2300    0.2080
  band No.  band energies     occupation
    394       1.4993      1.00000
    395       1.6787      1.00000
    396       1.7253      1.00000
    397       1.8074      1.00000
    398       1.8292      1.00000
    399       2.7388      0.71614
    400       2.7550      0.28386
    401       2.8172      0.00000
    402       2.8390      0.00000
    403       2.8864      0.00000
    404       2.9722      0.00000
    405       3.0989      0.00000
```

This single point took 25 min of wall time on 16 CPU cores. Its potentials at the atoms were these, and are compared with those of the old charge's relaxed cell. Its atoms are F 1 to 77, Co 78 to 86 and Mo 87 to 101.

```
       1 -82.7044       2 -81.5085       3 -82.0449       4 -82.5439       5 -82.3839
       6 -81.7239       7 -82.6057       8 -81.9035       9 -82.0270      10 -81.9681
      11 -82.4226      12 -82.5249      13 -81.8022      14 -82.5449      15 -82.3995
      16 -82.3172      17 -82.3127      18 -82.1550      19 -82.2115      20 -82.4544
      21 -82.4578      22 -81.8688      23 -81.4827      24 -82.1292      25 -81.9804
      26 -82.3604      27 -81.8038      28 -81.6459      29 -81.9937      30 -82.5560
      31 -82.5514      32 -81.9730      33 -82.2591      34 -81.8941      35 -81.9260
      36 -82.1464      37 -82.4066      38 -81.6245      39 -81.8764      40 -82.4282
      41 -82.3932      42 -82.4235      43 -82.5280      44 -82.0477      45 -82.2909
      46 -82.2818      47 -82.1310      48 -81.9510      49 -81.9748      50 -82.4884
      51 -81.8251      52 -82.2652      53 -81.9941      54 -82.5229      55 -81.6828
      56 -82.3958      57 -82.5275      58 -82.0226      59 -82.1925      60 -81.7925
      61 -81.8882      62 -82.4687      63 -82.3909      64 -81.5154      65 -81.9040
      66 -82.4328      67 -82.5173      68 -82.1337      69 -81.4811      70 -82.6225
      71 -82.3619      72 -81.9668      73 -82.0254      74 -82.1321      75 -82.2807
      76 -82.7164      77 -82.4602      78 -91.3056      79 -91.2650      80 -91.2245
      81 -91.2599      82 -91.2634      83 -91.2489      84 -91.2243      85 -91.3295
      86 -91.2821      87 -77.1903      88 -77.4927      89 -77.8192      90 -76.4600
      91 -77.5068      92 -77.3637      93 -77.4983      94 -77.3390      95 -77.6446
      96 -77.6615      97 -77.8157      98 -77.4987      99 -77.1995     100 -77.5233
     101 -76.4236
```

Here p = −0.565, and C = −0.196 V with a scatter of 0.328 V, so the correction is 0.109 − 0.7098 × (0.435)² + 0.7098 × (−0.565)² − (−0.565)(−0.196) − (−1)(0.200) = +0.290 eV. Charge 0 then relaxes by (−958.2222 + (0.290)) − (−958.8194 + (0.000)) = 0.89 eV. At these atoms the electron is spread widely enough to count as a band's, so the defect's own relaxation energy may be larger than this.

The level is the difference of the two formation energies, 3.09 − (3.09) = 0.00 eV above the valence band. No band shape: the two structures differ by up to 1.0 Å, by a rebuilding or a change of site, so absorption and emission needn't belong to one cycle. A carrier spread out at the other charge's atoms, so the marked energies may be only bounds, with no band shape.

| The carrier comes from or goes to the | Zero-phonon line (eV) | Absorption (eV) | Emission (eV) | Width at 300 K (eV) |
|---|---|---|---|---|
| conduction band | 0.71 − 0.00 = 0.70 | 0.70 + 0.78 = 1.48 ± 0.22 or more | 0.70 − 0.89 = −0.18 ± 0.29 or less (so no light) |  |
| valence band | 0.00 | 0.00 + 0.89 = 0.89 ± 0.29 or more | 0.00 − 0.78 = −0.78 ± 0.22 or less (so no light) |  |

### The F interstitial (0/−1)

Among the native defects, the two relaxed states gave these values.

| State | E_defect − E_perfect (eV) | Far atoms' constant (V) | E_corr (eV) | E_f against the pure elements, at E_F = 0 (eV) |
|---|---|---|---|---|
| F interstitial at 0 | −4.664 | 0.000 | 0.000 | −1.81 |
| F interstitial at −1 | −2.538 | −0.098 | 0.211 | −1.32 |

At charge 0, with the atoms of charge −1, VASP ended with these iterations and levels, in eV.

```
       N       E                     dE             d eps       ncg     rms          rms(c)
...
DAV:  55    -0.968789239199E+03   -0.12619E-02   -0.61079E-03  1416   0.105E-01    0.982E-02
DAV:  56    -0.968790209070E+03   -0.96987E-03   -0.35900E-03  1168   0.816E-02    0.951E-02
DAV:  57    -0.968791345278E+03   -0.11362E-02   -0.49634E-03  1328   0.950E-02    0.931E-02
DAV:  58    -0.968792139190E+03   -0.79391E-03   -0.24361E-03  1136   0.692E-02    0.920E-02
DAV:  59    -0.968792453748E+03   -0.31456E-03   -0.49213E-04  1016   0.379E-02    0.925E-02
DAV:  60    -0.968792530064E+03   -0.76316E-04   -0.83737E-05   944   0.229E-02
   1 F= -.96879253E+03 E0= -.96878590E+03  d E =-.132525E-01  mag=     4.0000

  free  energy   TOTEN  =      -968.79253006 eV
  energy  without entropy=     -968.77927759  energy(sigma->0) =     -968.78590382

 spin component 1
 k-point     1 :       0.2300   -0.2300    0.2080
  band No.  band energies     occupation
    404       1.7503      1.00000
    405       1.7822      1.00000
    406       1.7909      1.00000
    407       1.8389      1.00000
    408       1.8704      1.00000
    409       1.9137      1.00000
    410       3.3228      0.00000
    411       3.3454      0.00000
    412       3.3546      0.00000
    413       3.3662      0.00000
    414       3.4032      0.00000
    415       3.4271      0.00000
 spin component 2
 k-point     1 :       0.2300   -0.2300    0.2080
  band No.  band energies     occupation
    400       1.3511      1.00000
    401       1.4427      1.00000
    402       1.4770      0.99992
    403       1.4930      0.99603
    404       1.5117      0.90878
    405       1.5248      0.65839
    406       1.5328      0.43687
    407       2.6486      0.00000
    408       2.7013      0.00000
    409       2.7266      0.00000
    410       2.7918      0.00000
    411       2.8682      0.00000
```

This single point took 18 min of wall time on 16 CPU cores. Its potentials at the atoms were these, and are compared with those of the old charge's relaxed cell. Its atoms are F 1 to 79, Co 80 to 88 and Mo 89 to 103.

```
       1 -82.6771       2 -81.4712       3 -81.9561       4 -82.3345       5 -82.5341
       6 -82.0248       7 -82.0685       8 -81.8656       9 -81.5809      10 -81.8379
      11 -82.3411      12 -81.5520      13 -81.8707      14 -82.9027      15 -82.3405
      16 -82.2658      17 -82.0774      18 -82.2820      19 -82.1364      20 -82.4185
      21 -81.8633      22 -81.6434      23 -81.7824      24 -82.1168      25 -82.2516
      26 -82.4753      27 -82.0182      28 -81.4862      29 -81.7663      30 -82.1980
      31 -82.2121      32 -81.9660      33 -82.1979      34 -81.8674      35 -81.6416
      36 -81.7515      37 -82.4255      38 -81.5302      39 -81.8463      40 -82.5515
      41 -82.4868      42 -82.7866      43 -82.0822      44 -81.8808      45 -82.1510
      46 -82.5150      47 -81.6489      48 -81.5633      49 -82.1893      50 -82.2375
      51 -82.0093      52 -82.4476      53 -82.6914      54 -81.4327      55 -81.9979
      56 -82.3331      57 -82.2809      58 -81.9500      59 -82.1413      60 -81.9406
      61 -81.5755      62 -81.7752      63 -82.4115      64 -81.4709      65 -81.8925
      66 -82.5082      67 -82.3365      68 -82.5985      69 -82.1730      70 -81.6682
      71 -82.0672      72 -82.4310      73 -81.7853      74 -81.5467      75 -82.1628
      76 -82.1257      77 -82.7993      78 -82.4683      79 -82.5039      80 -91.3129
      81 -91.0049      82 -91.2554      83 -91.2116      84 -91.0030      85 -91.2303
      86 -91.3702      87 -91.0664      88 -91.2796      89 -77.1376      90 -77.7348
      91 -77.1708      92 -77.9971      93 -77.8019      94 -77.1751      95 -77.7827
      96 -77.1977      97 -77.9396      98 -77.7915      99 -77.0964     100 -77.9238
     101 -77.1293     102 -77.7623     103 -77.7511
```

Here p = 0.565, and C = 0.292 V with a scatter of 0.200 V, so the correction is 0.211 − 0.7098 × (−0.435)² + 0.7098 × (0.565)² − (0.565)(0.292) − (+1)(−0.098) = +0.236 eV. Charge 0 then relaxes by (−968.7859 + (0.236)) − (−969.4346 + (0.000)) = 0.88 eV. At these atoms the hole is spread widely enough to count as a band's, so the defect's own relaxation energy may be larger than this.

At charge −1, with the atoms of charge 0, VASP ended with these iterations and levels, in eV.

```
       N       E                     dE             d eps       ncg     rms          rms(c)
...
DAV:  57    -0.966801084239E+03   -0.15982E-02   -0.22180E-02  2232   0.235E-01    0.950E-02
DAV:  58    -0.966801368814E+03   -0.28457E-03   -0.92327E-04  1080   0.607E-02    0.808E-02
DAV:  59    -0.966801723303E+03   -0.35449E-03   -0.10356E-03  1008   0.505E-02    0.797E-02
DAV:  60    -0.966802687409E+03   -0.96411E-03   -0.74988E-03  1384   0.127E-01    0.753E-02
DAV:  61    -0.966803377059E+03   -0.68965E-03   -0.47624E-03  1368   0.106E-01    0.722E-02
DAV:  62    -0.966803464150E+03   -0.87091E-04   -0.35863E-04  1000   0.493E-02
   1 F= -.96680346E+03 E0= -.96680095E+03  d E =-.503486E-02  mag=     3.0000

  free  energy   TOTEN  =      -966.80346415 eV
  energy  without entropy=     -966.79842929  energy(sigma->0) =     -966.80094672

 spin component 1
 k-point     1 :       0.2300   -0.2300    0.2080
  band No.  band energies     occupation
    404       1.6427      1.00000
    405       1.6877      1.00000
    406       1.7242      1.00000
    407       1.7694      1.00000
    408       1.8379      1.00000
    409       1.8515      1.00000
    410       3.1662      0.00000
    411       3.1934      0.00000
    412       3.2270      0.00000
    413       3.2739      0.00000
    414       3.2960      0.00000
    415       3.3895      0.00000
 spin component 2
 k-point     1 :       0.2300   -0.2300    0.2080
  band No.  band energies     occupation
    401       1.5968      1.00000
    402       1.6576      1.00000
    403       1.7267      1.00000
    404       1.7727      1.00000
    405       2.0914      1.00000
    406       2.7540      0.90617
    407       2.7931      0.07394
    408       2.8018      0.01971
    409       2.8232      0.00018
    410       2.8705      0.00000
    411       2.9138      0.00000
    412       3.1712      0.00000
```

This single point took 19 min of wall time on 16 CPU cores. Its potentials at the atoms were these, and are compared with those of the old charge's relaxed cell. Its atoms are F 1 to 79, Co 80 to 88 and Mo 89 to 103.

```
       1 -82.5248       2 -81.4135       3 -81.8056       4 -82.0569       5 -82.0145
       6 -81.9175       7 -82.2015       8 -81.8150       9 -81.7710      10 -81.9315
      11 -82.3506      12 -81.5651      13 -81.8751      14 -82.2311      15 -82.3751
      16 -82.6190      17 -82.2519      18 -81.0450      19 -82.1885      20 -82.4544
      21 -81.9606      22 -81.6490      23 -81.9515      24 -82.0454      25 -82.4237
      26 -82.4858      27 -82.5126      28 -81.6233      29 -81.8435      30 -82.1534
      31 -82.2036      32 -81.8883      33 -82.2966      34 -81.8700      35 -81.7070
      36 -82.0707      37 -82.3886      38 -81.5616      39 -81.8744      40 -82.6519
      41 -82.4226      42 -82.4152      43 -82.2701      44 -81.9732      45 -82.2898
      46 -82.4933      47 -82.0176      48 -81.7725      49 -81.9849      50 -82.2838
      51 -82.6296      52 -82.4894      53 -82.6576      54 -81.6409      55 -81.7809
      56 -82.1731      57 -82.2475      58 -81.8213      59 -82.2199      60 -81.6772
      61 -81.6683      62 -82.0600      63 -82.3964      64 -81.4429      65 -81.8526
      66 -82.7038      67 -82.3685      68 -82.6230      69 -82.1754      70 -81.9972
      71 -82.2514      72 -82.4167      73 -82.0025      74 -81.8685      75 -81.9045
      76 -82.1664      77 -81.2965      78 -82.4743      79 -81.1719      80 -91.2417
      81 -91.1714      82 -91.2241      83 -91.3048      84 -91.1822      85 -91.2742
      86 -91.2901      87 -91.2126      88 -91.0532      89 -77.1956      90 -77.4815
      91 -77.2580      92 -77.2056      93 -77.1625      94 -77.3013      95 -77.4745
      96 -77.2223      97 -77.2745      98 -77.2329      99 -77.3354     100 -77.4855
     101 -77.1505     102 -77.4587     103 -77.4173
```

Here p = 0.000, and C = −0.159 V with a scatter of 0.174 V, so the correction is 0.000 − 0.7098 × (0.000)² + 0.7098 × (−1.000)² − (−1.000)(−0.159) − (−1)(0.000) = +0.551 eV. Charge −1 then relaxes by (−966.8009 + (0.551)) − (−967.3085 + (0.211)) = 0.85 eV. At these atoms the electron is spread widely enough to count as a band's, so the defect's own relaxation energy may be larger than this.

The level is the difference of the two formation energies, −1.32 − (−1.81) = 0.49 eV above the valence band. No band shape: the two structures differ by up to 5.8 Å, by a rebuilding or a change of site, so absorption and emission needn't belong to one cycle. A carrier spread out at the other charge's atoms, so the marked energies may be only bounds, with no band shape.

| The carrier comes from or goes to the | Zero-phonon line (eV) | Absorption (eV) | Emission (eV) | Width at 300 K (eV) |
|---|---|---|---|---|
| conduction band | 0.71 − 0.49 = 0.22 | 0.22 + 0.88 = 1.10 ± 0.19 or more | 0.22 − 0.85 = −0.63 ± 0.18 or less (so no light) |  |
| valence band | 0.49 | 0.49 + 0.85 = 1.34 ± 0.18 or more | 0.49 − 0.88 = −0.39 ± 0.19 or less (so no light) |  |

### The Co-on-Mo antisite (−1/−2)

Among the native defects, the two relaxed states gave these values.

| State | E_defect − E_perfect (eV) | Far atoms' constant (V) | E_corr (eV) | E_f against the pure elements, at E_F = 0 (eV) |
|---|---|---|---|---|
| Co-on-Mo antisite at −1 | 16.819 | 0.050 | 0.358 | 2.18 |
| Co-on-Mo antisite at −2 | 17.970 | −0.012 | 1.210 | 2.34 |

At charge −1, with the atoms of charge −2, VASP ended with these iterations and levels, in eV.

```
       N       E                     dE             d eps       ncg     rms          rms(c)
DAV:   1    -0.948366936950E+03   -0.94837E+03   -0.48264E-02  1112   0.250E-01    0.431E+00
DAV:   2    -0.948362471467E+03    0.44655E-02   -0.57439E-03  1080   0.156E-01    0.369E+00
DAV:   3    -0.948361371569E+03    0.10999E-02   -0.26759E-03   904   0.916E-02
   1 F= -.94836137E+03 E0= -.94835543E+03  d E =-.118843E-01  mag=     1.0000

  free  energy   TOTEN  =      -948.36137157 eV
  energy  without entropy=     -948.34948727  energy(sigma->0) =     -948.35542942

 spin component 1
 k-point     1 :       0.2300   -0.2300    0.2080
  band No.  band energies     occupation
    398       1.3804      1.00000
    399       1.4156      1.00000
    400       1.4410      1.00000
    401       1.4567      0.99988
    402       1.4866      0.93982
    403       1.5010      0.70165
    404       1.5136      0.35866
    405       2.6460      0.00000
    406       2.7707      0.00000
    407       2.8289      0.00000
    408       2.8479      0.00000
    409       2.8850      0.00000
 spin component 2
 k-point     1 :       0.2300   -0.2300    0.2080
  band No.  band energies     occupation
    397       1.4129      1.00000
    398       1.4563      1.00000
    399       1.5673      1.00000
    400       1.7275      1.00000
    401       1.7486      1.00000
    402       1.8268      1.00000
    403       2.5942      0.00000
    404       2.7388      0.00000
    405       2.7813      0.00000
    406       2.8309      0.00000
    407       2.9832      0.00000
    408       3.0615      0.00000
```

This single point took 83 min of wall time on 16 CPU cores. Its potentials at the atoms were these, and are compared with those of the old charge's relaxed cell. Its atoms are F 1 to 78, Co 79 to 88 and Mo 89 to 102.

```
       1 -81.8571       2 -82.0759       3 -80.5669       4 -82.4823       5 -82.4549
       6 -82.1672       7 -82.4084       8 -81.8264       9 -82.0312      10 -82.3122
      11 -82.4409      12 -82.0010      13 -81.8927      14 -81.4647      15 -82.5461
      16 -82.9950      17 -82.3744      18 -81.2044      19 -82.3538      20 -82.4164
      21 -82.3467      22 -82.1365      23 -82.3951      24 -82.3482      25 -82.5822
      26 -82.4928      27 -82.9194      28 -81.9464      29 -81.9967      30 -82.5625
      31 -82.5724      32 -81.7749      33 -82.3368      34 -81.8906      35 -82.0589
      36 -82.3473      37 -82.5367      38 -81.9254      39 -81.9137      40 -82.3653
      41 -82.4935      42 -81.5657      43 -82.0063      44 -81.9812      45 -82.4260
      46 -82.5109      47 -82.2526      48 -82.0307      49 -81.4712      50 -82.4375
      51 -82.8629      52 -82.4441      53 -82.1363      54 -82.2128      55 -82.0312
      56 -82.2358      57 -82.3185      58 -81.6344      59 -82.3374      60 -81.7551
      61 -82.0586      62 -82.5563      63 -82.5325      64 -82.0775      65 -81.8045
      66 -83.0831      67 -82.5122      68 -82.2808      69 -82.4453      70 -82.3239
      71 -82.0373      72 -82.3787      73 -82.3524      74 -82.3942      75 -81.1753
      76 -82.3269      77 -80.3638      78 -82.4625      79 -91.2871      80 -91.5390
      81 -91.0325      82 -91.3166      83 -91.5240      84 -91.4157      85 -91.2217
      86 -91.5073      87 -90.9187      88 -90.7095      89 -77.8647      90 -77.5187
      91 -77.7908      92 -77.5263      93 -77.3629      94 -77.7487      95 -77.6074
      96 -77.6861      97 -77.7979      98 -77.8538      99 -78.1493     100 -77.5653
     101 -77.9505     102 -77.0630
```

Here p = 1.130, and C = 0.235 V with a scatter of 0.209 V, so the correction is 1.210 − 0.7098 × (−0.870)² + 0.7098 × (0.130)² − (0.130)(0.235) − (+1)(−0.012) = +0.667 eV. Charge −1 then relaxes by (−948.3554 + (0.667)) − (−947.9515 + (0.358)) = −0.10 eV. At these atoms the hole is spread widely enough to count as a band's, so the defect's own relaxation energy may be larger than this.

At charge −2, with the atoms of charge −1, VASP ended with these iterations and levels, in eV.

```
       N       E                     dE             d eps       ncg     rms          rms(c)
DAV:   1    -0.945012365376E+03   -0.94501E+03   -0.38029E-02  1312   0.399E-01    0.354E+00
DAV:   2    -0.945008482643E+03    0.38827E-02   -0.50843E-02  1384   0.289E-01    0.155E+00
DAV:   3    -0.945010128004E+03   -0.16454E-02   -0.27268E-03   960   0.116E-01
   1 F= -.94501013E+03 E0= -.94500605E+03  d E =-.815418E-02  mag=     2.0000

  free  energy   TOTEN  =      -945.01012800 eV
  energy  without entropy=     -945.00197383  energy(sigma->0) =     -945.00605092

 spin component 1
 k-point     1 :       0.2300   -0.2300    0.2080
  band No.  band energies     occupation
    399       1.7016      1.00000
    400       1.7144      1.00000
    401       1.7991      1.00000
    402       1.8223      1.00000
    403       2.0411      1.00000
    404       3.0205      0.79061
    405       3.0434      0.20897
    406       3.0793      0.00041
    407       3.0927      0.00001
    408       3.1096      0.00000
    409       3.2204      0.00000
    410       3.3079      0.00000
 spin component 2
 k-point     1 :       0.2300   -0.2300    0.2080
  band No.  band energies     occupation
    397       1.2372      1.00000
    398       1.3132      1.00000
    399       1.3777      1.00000
    400       1.4226      1.00000
    401       1.6350      1.00000
    402       1.8229      1.00000
    403       2.3962      0.00000
    404       2.5234      0.00000
    405       2.5890      0.00000
    406       2.6002      0.00000
    407       2.6728      0.00000
    408       2.8468      0.00000
```

This single point took 151 min of wall time on 16 CPU cores. Its potentials at the atoms were these, and are compared with those of the old charge's relaxed cell. Its atoms are F 1 to 78, Co 79 to 88 and Mo 89 to 102.

```
       1 -82.6725       2 -81.5691       3 -80.1663       4 -82.4820       5 -82.4941
       6 -82.3455       7 -82.1611       8 -81.9533       9 -81.7903      10 -82.1368
      11 -82.5738      12 -81.7051      13 -82.0698      14 -81.2785      15 -82.6688
      16 -83.1926      17 -82.2384      18 -79.5187      19 -82.3930      20 -82.6248
      21 -82.0990      22 -81.9908      23 -82.6173      24 -82.2100      25 -82.9196
      26 -82.7412      27 -83.0586      28 -81.5073      29 -82.3288      30 -82.5849
      31 -82.4945      32 -81.8100      33 -82.3493      34 -82.1742      35 -81.9765
      36 -82.0061      37 -82.6891      38 -81.6891      39 -82.0749      40 -83.1099
      41 -82.6476      42 -81.5278      43 -82.2037      44 -82.4934      45 -82.2258
      46 -82.7994      47 -82.1450      48 -81.8219      49 -81.7114      50 -82.3561
      51 -83.1220      52 -82.6193      53 -82.3995      54 -81.5230      55 -82.1629
      56 -82.0858      57 -80.9209      58 -82.1305      59 -82.2040      60 -81.8176
      61 -81.8383      62 -81.9970      63 -82.6469      64 -81.5638      65 -82.0151
      66 -83.1423      67 -82.5572      68 -82.9396      69 -82.3617      70 -82.4244
      71 -82.1340      72 -82.6327      73 -82.0594      74 -81.6145      75 -82.0383
      76 -82.1752      77 -80.2957      78 -82.6620      79 -91.5503      80 -91.3607
      81 -91.0392      82 -91.4453      83 -91.3401      84 -91.6175      85 -91.4176
      86 -91.3459      87 -90.9799      88 -90.6295      89 -77.3248      90 -77.6713
      91 -77.1942      92 -77.9389      93 -77.7437      94 -76.8812      95 -77.8188
      96 -77.2706      97 -77.9221      98 -78.0411      99 -77.0705     100 -77.7601
     101 -77.2593     102 -77.1159
```

Here p = 0.565, and C = −0.303 V with a scatter of 0.554 V, so the correction is 0.358 − 0.7098 × (−0.435)² + 0.7098 × (−1.435)² − (−1.435)(−0.303) − (−1)(0.050) = +1.301 eV. Charge −2 then relaxes by (−945.0060 + (1.301)) − (−946.8007 + (1.210)) = 1.89 eV.

One of the two relaxation energies, before or after its correction, is next to nothing or negative, so no band's shape is worked out.

### The Co interstitial (0/−1)

Among the native defects, the two relaxed states gave these values.

| State | E_defect − E_perfect (eV) | Far atoms' constant (V) | E_corr (eV) | E_f against the pure elements, at E_F = 0 (eV) |
|---|---|---|---|---|
| Co interstitial at 0 | −12.611 | 0.000 | 0.000 | −1.42 |
| Co interstitial at −1 | −10.240 | −0.205 | 0.104 | −0.79 |

At charge 0, with the atoms of charge −1, VASP ended with these iterations and levels, in eV.

```
       N       E                     dE             d eps       ncg     rms          rms(c)
DAV:   1    -0.976910697424E+03   -0.97691E+03   -0.35461E-02  1064   0.112E-01    0.179E+00
DAV:   2    -0.976908198734E+03    0.24987E-02   -0.24021E-03   968   0.900E-02    0.164E+00
DAV:   3    -0.976907722812E+03    0.47592E-03   -0.49864E-04   920   0.523E-02
   1 F= -.97690772E+03 E0= -.97690376E+03  d E =-.793444E-02  mag=     8.0000

  free  energy   TOTEN  =      -976.90772281 eV
  energy  without entropy=     -976.89978837  energy(sigma->0) =     -976.90375559

 spin component 1
 k-point     1 :       0.2300   -0.2300    0.2080
  band No.  band energies     occupation
    407       1.7394      1.00000
    408       1.8440      1.00000
    409       1.8675      1.00000
    410       1.9360      1.00000
    411       1.9559      1.00000
    412       2.1094      1.00000
    413       2.9236      0.00000
    414       2.9614      0.00000
    415       3.0475      0.00000
    416       3.3526      0.00000
    417       3.4817      0.00000
    418       3.5147      0.00000
 spin component 2
 k-point     1 :       0.2300   -0.2300    0.2080
  band No.  band energies     occupation
    399       1.6542      1.00000
    400       1.6809      1.00000
    401       1.7376      0.99999
    402       1.7545      0.99877
    403       1.7738      0.95222
    404       1.7809      0.87749
    405       1.8108      0.17153
    406       3.0384      0.00000
    407       3.0828      0.00000
    408       3.0990      0.00000
    409       3.1404      0.00000
    410       3.9644      0.00000
```

This single point took 84 min of wall time on 16 CPU cores. Its potentials at the atoms were these, and are compared with those of the old charge's relaxed cell. Its atoms are F 1 to 78, Co 79 to 88 and Mo 89 to 103.

```
       1 -82.5094       2 -81.2132       3 -82.3075       4 -82.1315       5 -82.0270
       6 -81.6960       7 -82.0368       8 -81.5562       9 -81.4822      10 -81.5268
      11 -82.1114      12 -81.5347      13 -81.4509      14 -82.0971      15 -82.1208
      16 -82.2462      17 -81.9385      18 -81.8043      19 -81.8264      20 -82.1119
      21 -81.7518      22 -81.3570      23 -81.4713      24 -82.5419      25 -81.8254
      26 -82.1140      27 -81.8658      28 -81.5017      29 -81.9192      30 -82.3890
      31 -82.1144      32 -81.8419      33 -82.3945      34 -81.8019      35 -81.6854
      36 -81.7443      37 -82.0809      38 -82.6448      39 -81.5248      40 -82.5732
      41 -82.1331      42 -82.3941      43 -81.8748      44 -82.1324      45 -81.8613
      46 -82.1602      47 -82.5522      48 -81.4089      49 -81.7011      50 -82.1188
      51 -82.4241      52 -82.1330      53 -81.6237      54 -81.3983      55 -81.7536
      56 -82.8886      57 -82.6661      58 -81.7408      59 -82.8526      60 -81.5319
      61 -81.7633      62 -81.6566      63 -82.1176      64 -81.7627      65 -81.4916
      66 -82.2992      67 -82.0575      68 -82.6204      69 -81.8805      70 -81.7732
      71 -81.9019      72 -82.1961      73 -82.0073      74 -81.5540      75 -81.9448
      76 -82.2279      77 -81.6219      78 -82.1161      79 -91.0104      80 -90.9080
      81 -91.1874      82 -90.9714      83 -90.8675      84 -91.2204      85 -90.8430
      86 -90.9503      87 -91.1577      88 -91.5820      89 -76.8548      90 -77.2887
      91 -77.1438      92 -76.7522      93 -77.6107      94 -77.0055      95 -77.3098
      96 -77.5197      97 -76.2806      98 -77.6992      99 -77.0935     100 -77.2897
     101 -77.4576     102 -77.4868     103 -76.2472
```

Here p = 0.565, and C = 0.192 V with a scatter of 0.173 V, so the correction is 0.104 − 0.7098 × (−0.435)² + 0.7098 × (0.565)² − (0.565)(0.192) − (+1)(−0.205) = +0.292 eV. Charge 0 then relaxes by (−976.9038 + (0.292)) − (−977.3819 + (0.000)) = 0.77 eV. At these atoms the hole is spread widely enough to count as a band's, so the defect's own relaxation energy may be larger than this.

At charge −1, with the atoms of charge 0, VASP ended with these iterations and levels, in eV.

```
       N       E                     dE             d eps       ncg     rms          rms(c)
...
DAV:  59    -0.974332234444E+03   -0.35878E-03   -0.10515E-03  1040   0.512E-02    0.101E-01
DAV:  60    -0.974332859302E+03   -0.62486E-03   -0.29304E-03  1136   0.760E-02    0.128E-01
DAV:  61    -0.974334245293E+03   -0.13860E-02   -0.18267E-02  1984   0.185E-01    0.115E-01
DAV:  62    -0.974334812890E+03   -0.56760E-03   -0.42456E-03  1176   0.103E-01    0.112E-01
DAV:  63    -0.974335053362E+03   -0.24047E-03   -0.48086E-04   992   0.485E-02    0.108E-01
DAV:  64    -0.974335180435E+03   -0.12707E-03   -0.17584E-04   968   0.286E-02
   1 F= -.97433518E+03 E0= -.97432919E+03  d E =-.119883E-01  mag=     7.0000

  free  energy   TOTEN  =      -974.33518043 eV
  energy  without entropy=     -974.32319209  energy(sigma->0) =     -974.32918626

 spin component 1
 k-point     1 :       0.2300   -0.2300    0.2080
  band No.  band energies     occupation
    407       1.6409      1.00000
    408       1.6881      1.00000
    409       1.7805      1.00000
    410       1.8168      1.00000
    411       1.9063      1.00000
    412       1.9293      1.00000
    413       2.8433      0.00000
    414       2.8843      0.00000
    415       2.9491      0.00000
    416       3.2538      0.00000
    417       3.3327      0.00000
    418       3.4238      0.00000
 spin component 2
 k-point     1 :       0.2300   -0.2300    0.2080
  band No.  band energies     occupation
    400       1.9404      1.00000
    401       1.9954      1.00000
    402       2.0631      1.00000
    403       2.1703      1.00000
    404       2.1810      1.00000
    405       3.0569      0.64710
    406       3.0706      0.27878
    407       3.0827      0.07411
    408       3.1254      0.00000
    409       3.2528      0.00000
    410       3.8864      0.00000
    411       3.9299      0.00000
```

This single point took 19 min of wall time on 16 CPU cores. Its potentials at the atoms were these, and are compared with those of the old charge's relaxed cell. Its atoms are F 1 to 78, Co 79 to 88 and Mo 89 to 103.

```
       1 -82.2868       2 -81.4054       3 -82.3634       4 -82.0927       5 -82.1783
       6 -81.3002       7 -82.1770       8 -81.5892       9 -81.6229      10 -81.7589
      11 -82.0427      12 -81.5001      13 -81.4871      14 -82.0523      15 -82.1044
      16 -82.0071      17 -81.9532      18 -81.9006      19 -81.9101      20 -82.1120
      21 -81.9892      22 -81.5931      23 -81.9217      24 -82.6529      25 -81.9667
      26 -82.0361      27 -81.6349      28 -81.4245      29 -81.7502      30 -82.1423
      31 -81.7842      32 -81.6149      33 -82.4058      34 -81.7715      35 -81.8559
      36 -81.9395      37 -82.0830      38 -82.7322      39 -81.4608      40 -82.1793
      41 -82.0310      42 -82.3264      43 -81.9470      44 -81.3867      45 -81.9297
      46 -82.1342      47 -82.6852      48 -81.5663      49 -81.3819      50 -82.2008
      51 -82.1275      52 -82.0296      53 -81.3324      54 -81.5340      55 -81.5332
      56 -82.8580      57 -82.7508      58 -81.5242      59 -83.0241      60 -81.5745
      61 -81.9666      62 -81.8915      63 -82.0503      64 -81.9250      65 -81.3384
      66 -81.8618      67 -82.0006      68 -82.3265      69 -82.0800      70 -81.5735
      71 -82.0995      72 -82.1234      73 -82.2409      74 -81.6956      75 -81.7438
      76 -82.3160      77 -81.7584      78 -82.0685      79 -90.9599      80 -91.0601
      81 -91.2429      82 -90.8643      83 -91.0192      84 -91.2770      85 -90.8320
      86 -91.0848      87 -91.1795      88 -91.5356      89 -77.0584      90 -76.8220
      91 -77.2094      92 -77.2397      93 -77.0783      94 -77.0494      95 -77.0137
      96 -77.5583      97 -75.4769      98 -76.1797      99 -77.2532     100 -76.7923
     101 -77.6322     102 -77.4790     103 -75.4988
```

Here p = 0.000, and C = −0.285 V with a scatter of 0.361 V, so the correction is 0.000 − 0.7098 × (0.000)² + 0.7098 × (−1.000)² − (−1.000)(−0.285) − (−1)(0.000) = +0.425 eV. Charge −1 then relaxes by (−974.3292 + (0.425)) − (−975.0108 + (0.104)) = 1.00 eV. At these atoms the electron is spread widely enough to count as a band's, so the defect's own relaxation energy may be larger than this.

The level is the difference of the two formation energies, −0.79 − (−1.42) = 0.63 eV above the valence band. A carrier spread out at the other charge's atoms, so the marked energies may be only bounds, with no band shape.

| The carrier comes from or goes to the | Zero-phonon line (eV) | Absorption (eV) | Emission (eV) | Width at 300 K (eV) |
|---|---|---|---|---|
| conduction band | 0.71 − 0.63 = 0.08 | 0.08 + 0.77 = 0.85 ± 0.34 or more | 0.08 − 1.00 = −0.92 ± 0.37 or less (so no light) |  |
| valence band | 0.63 | 0.63 + 1.00 = 1.63 ± 0.37 or more | 0.63 − 0.77 = −0.14 ± 0.34 or less (so no light) |  |

### Limits

Only two points fix each parabola, so a large change of structure is described roughly. No transition's strength was calculated, nor the rate at which it would pass without light, so these are where bands would lie and not how bright they would be. An absorption above the gap would be hidden by the crystal's own. The error bars leave out the cell's size and the functional. The Mo-on-Co antisite (+1/0) is left out, as one of the two states has partly filled orbitals.
